# Simulated properties of Ti2Sn3S7O28, polymorph F3

The nominal charges in Ti2Sn3S7O28 are Ti +4, Sn +2, S +6 and O -2. A structure search gave the polymorphs and their orderings their names. “The learned potential” is the interatomic potential of that search. Our DFT code, like VASP, is a plane-wave DFT code. These logs supplement a report on the compound, whose other calculations supply the inputs that aren't derived here.

F3-1, one ordering of polymorph F3, as relaxed in r²SCAN+rVV10 with no U, in fractional coordinates:
P1; a 4.930, b 10.103, c 12.298, α 104.1, β 98.9, γ 101.3
Ti 0.912 0.476 0.736
Ti 0.131 0.610 0.412
Sn 0.322 0.566 0.146
Sn 0.908 0.200 0.474
Sn 0.480 0.041 0.882
S 0.688 0.803 0.384
S 0.127 0.300 0.920
S 0.454 0.673 0.694
S 0.507 0.170 0.652
S 0.814 0.662 0.007
S 0.522 0.395 0.334
S 0.019 0.039 0.146
O 0.393 0.259 0.946
O 0.263 0.659 0.584
O 0.856 0.944 0.410
O 0.426 0.793 0.428
O 0.625 0.814 0.745
O 0.893 0.172 0.874
O 0.623 0.558 0.051
O 0.400 0.250 0.321
O 0.322 0.174 0.547
O 0.356 0.076 0.709
O 0.828 0.435 0.390
O 0.722 0.790 0.018
O 0.634 0.571 0.669
O 0.851 0.716 0.436
O 0.145 0.386 0.840
O 0.265 0.633 0.771
O 0.068 0.386 0.029
O 0.620 0.742 0.256
O 0.498 0.428 0.222
O 0.753 0.122 0.617
O 0.109 0.694 0.081
O 0.392 0.488 0.413
O 0.820 0.587 0.892
O 0.597 0.315 0.733
O 0.985 0.391 0.613
O 0.087 0.577 0.264
O 0.247 0.018 0.088
O 0.829 0.114 0.099
Ti has 6 O at 1.68–2.13 Å; Sn has 3 to 6 O at 1.98–2.46 Å; S has 2 or 4 O at 1.43–1.52 Å.
By those neighbours, no two Ti share an anion; no two Sn share an anion; no two S share an anion. All the bonds between cations and anions together form isolated groups and a three-dimensional network.

A calculation below may use another cell or other axes, or relax the structure again.

## Charges and bonding of Ti2Sn3S7O28 in polymorph F3

Values are for ordering F3-1 (P1) alone. It stands for 100% of this polymorph's weight at 300 K, which includes any orderings that have no DFT of their own.

Bader's analysis divides space at the surfaces across which the electron density has no gradient, so that each nucleus has a basin. The basins were found in the density of all electrons, rebuilt from the projector-augmented waves, with the weights of Yu and Trinkle in critic2. The smooth valence density was then added up in them, since a grid can't resolve the cusps at the nuclei.

The cell has 40 atoms, and these vectors in Å, which fix the axes x, y and z and all fractional coordinates: a₁ = (4.9304, 0.0004, 0.0026); a₂ = (-1.9782, 9.9075, -0.0013); a₃ = (-1.8991, -3.4322, 11.6560). The density is that of r²SCAN+rVV10 in VASP at 600 eV, on a 4×2×2 mesh of k-points, and is tabulated on a grid of 72×150×180 points.

```
       N       E                     dE             d eps       ncg     rms          rms(c)
DAV:   1    -0.388293878385E+03   -0.38829E+03   -0.80456E+00  8160   0.410E+01    0.561E+00
DAV:   2    -0.387776645768E+03    0.51723E+00   -0.19699E+00  7976   0.218E+01    0.351E+00
DAV:   3    -0.387672021598E+03    0.10462E+00   -0.43171E-01  8160   0.881E+00    0.200E+00
DAV:   4    -0.387676645358E+03   -0.46238E-02   -0.17728E-01  8344   0.523E+00    0.753E-01
DAV:   5    -0.387676424577E+03    0.22078E-03   -0.51824E-02  8200   0.281E+00    0.422E-01
DAV:   6    -0.387676816458E+03   -0.39188E-03   -0.11967E-02  8352   0.130E+00    0.182E-01
DAV:   7    -0.387676998764E+03   -0.18231E-03   -0.42251E-03  8352   0.657E-01    0.124E-01
DAV:   8    -0.387677037788E+03   -0.39023E-04   -0.11123E-03  8280   0.410E-01    0.534E-02
DAV:   9    -0.387677030778E+03    0.70096E-05   -0.43218E-04  6464   0.206E-01    0.145E-02
DAV:  10    -0.387677048745E+03   -0.17967E-04   -0.12713E-04  5176   0.149E-01    0.590E-03
DAV:  11    -0.387677053633E+03   -0.48880E-05   -0.42632E-05  4104   0.842E-02
   1 F= -.38767705E+03 E0= -.38767705E+03  d E =-.450200E-19
```

This is critic2's table, with the atoms in order of atomic number. Volumes are in bohr³, each of 0.14818 Å³. The last column has the valence electrons in each basin, and the columns cp, ncp and mult, which label the sites, aren't used. Nor are Pop and Lap, the sums of the whole density and its Laplacian, which the cusps spoil.

```
* Integrated atomic properties
# Integrable properties 1 to 4
# Id   cp   ncp   Name  Z   mult     Volume            Pop             Lap          electrons
  1    1    1      O    8   --   1.05740939E+02  9.32560024E+00 -5.07716702E-01  7.33984353E+00
  2    2    2      O    8   --   1.06872724E+02  9.41928442E+00 -3.35388844E-02  7.32753159E+00
  3    3    3      O    8   --   1.30088978E+02  9.32559114E+00 -6.12665446E-02  7.33707543E+00
  4    4    4      O    8   --   1.17735650E+02  9.35241736E+00 -1.41571823E-01  7.32325324E+00
  5    5    5      O    8   --   1.47545819E+02  9.46716739E+00 -2.71941229E-01  7.32590938E+00
  6    6    6      O    8   --   1.01844618E+02  9.34493336E+00 -3.13934499E-03  7.35423351E+00
  7    7    7      O    8   --   9.24843763E+01  9.36549543E+00 -6.60744669E-01  7.32207005E+00
  8    8    8      O    8   --   1.21983668E+02  9.31692755E+00 -2.23697114E-01  7.32742538E+00
  9    9    9      O    8   --   1.09333432E+02  9.37965965E+00  1.07435376E-01  7.36184451E+00
  10   10   10     O    8   --   1.24081712E+02  9.30311547E+00  7.82713526E-01  7.34240093E+00
  11   11   11     O    8   --   9.44749969E+01  9.31229411E+00 -2.93231099E-01  7.32736935E+00
  12   12   12     O    8   --   1.23643694E+02  9.31842050E+00 -6.77077762E-01  7.31175411E+00
  13   13   13     O    8   --   1.05620241E+02  9.28632916E+00 -6.78489483E-01  7.32085955E+00
  14   14   14     O    8   --   1.04369509E+02  9.28614551E+00  3.21917046E-02  7.31612276E+00
  15   15   15     O    8   --   9.54618263E+01  9.32717722E+00 -7.15945061E-01  7.33790844E+00
  16   16   16     O    8   --   1.09569749E+02  9.40168307E+00  3.39007014E-03  7.31213063E+00
  17   17   17     O    8   --   1.01052161E+02  9.33915995E+00 -5.40413557E-02  7.30720481E+00
  18   18   18     O    8   --   1.08910208E+02  9.31347314E+00 -1.80867799E-01  7.32345222E+00
  19   19   19     O    8   --   1.06391230E+02  9.41514564E+00 -9.20950178E-01  7.34143459E+00
  20   20   20     O    8   --   1.10117285E+02  9.39906613E+00 -3.36931685E-01  7.33150329E+00
  21   21   21     O    8   --   1.11903115E+02  9.29885788E+00 -3.20966654E-01  7.31088350E+00
  22   22   22     O    8   --   9.22203360E+01  9.33042486E+00  1.56330103E-01  7.31973125E+00
  23   23   23     O    8   --   1.02662286E+02  9.37274720E+00  1.20056715E-02  7.36437082E+00
  24   24   24     O    8   --   9.03440017E+01  9.35629420E+00  2.93988913E-01  7.30567014E+00
  25   25   25     O    8   --   9.98696488E+01  8.98675905E+00 -2.66822351E-02  7.00160049E+00
  26   26   26     O    8   --   9.82111283E+01  9.03190764E+00 -1.06242314E+00  7.06766921E+00
  27   27   27     O    8   --   1.36123423E+02  9.24498998E+00 -1.17680338E-01  7.21177434E+00
  28   28   28     O    8   --   1.30133316E+02  9.23946265E+00 -6.09855139E-02  7.22505816E+00
  29   29   29     S    16  --   2.64833029E+01  1.17167929E+01  3.21768231E-01  2.09038887E+00
  30   30   30     S    16  --   2.49223995E+01  1.21283962E+01  1.01690727E+00  2.10487725E+00
  31   31   31     S    16  --   2.58221593E+01  1.24365990E+01  5.65733457E-01  2.11368527E+00
  32   32   32     S    16  --   2.51394289E+01  1.16490118E+01  1.79563871E-01  2.12114864E+00
  33   33   33     S    16  --   2.60702212E+01  1.17045900E+01  7.70205149E-01  2.10910497E+00
  34   34   34     S    16  --   2.59973598E+01  1.18110484E+01  1.00463849E+00  2.09700239E+00
  35   35   35     S    16  --   1.13292466E+02  1.35333937E+01  4.72527796E-01  3.60278704E+00
  36   36   36     Ti   22  --   4.96622811E+01  1.87317683E+01  7.28081643E-02  9.65925502E+00
  37   37   37     Ti   22  --   4.75121042E+01  1.89042968E+01  3.94639738E-01  9.62437900E+00
  38   38   38     Sn   50  --   6.70853074E+01  4.58862070E+01  1.24306124E+00  1.13144053E+01
  39   39   39     Sn   50  --   1.58188492E+02  4.66880371E+01  4.30561393E-01  1.24007267E+01
  40   40   40     Sn   50  --   1.73669183E+02  4.65809197E+01 -5.10581551E-01  1.23641571E+01
------------------------------------------------------------------------------------------------
  Sum                            3.84263478E+03  5.22631591E+02 -6.20081764E-12  2.76000003E+02
```

critic2 took 7.1 s, reading the grids included, with 16 threads (AMD EPYC).

The basins hold 276.000 of the cell's 276 valence electrons, and fill 569.42 of its 569.42 Å³. An atom's charge is the valence count that the calculation gives it, less the electrons N in its basin. Its radius is that of a sphere of the basin's volume.

| Site | Atoms | Fractional position | Valence | N | Charge (e) | Volume (Å³) | Radius (Å) |
| --- | --- | --- | --- | --- | --- | --- | --- |
| Ti1 | 1 | 0.912 0.476 0.736 | 12 | 9.659 | +2.341 | 7.36 | 1.21 |
| Ti2 | 1 | 0.131 0.610 0.412 | 12 | 9.624 | +2.376 | 7.04 | 1.19 |
| Sn1 | 1 | 0.322 0.566 0.146 | 14 | 11.314 | +2.686 | 9.94 | 1.33 |
| Sn2 | 1 | 0.908 0.200 0.474 | 14 | 12.401 | +1.599 | 23.44 | 1.78 |
| Sn3 | 1 | 0.480 0.041 0.882 | 14 | 12.364 | +1.636 | 25.74 | 1.83 |
| S1 | 1 | 0.688 0.803 0.384 | 6 | 2.090 | +3.910 | 3.92 | 0.98 |
| S2 | 1 | 0.127 0.300 0.920 | 6 | 2.105 | +3.895 | 3.69 | 0.96 |
| S3 | 1 | 0.454 0.673 0.694 | 6 | 2.114 | +3.886 | 3.83 | 0.97 |
| S4 | 1 | 0.507 0.170 0.652 | 6 | 2.121 | +3.879 | 3.73 | 0.96 |
| S5 | 1 | 0.814 0.662 0.007 | 6 | 2.109 | +3.891 | 3.86 | 0.97 |
| S6 | 1 | 0.522 0.395 0.334 | 6 | 2.097 | +3.903 | 3.85 | 0.97 |
| S7 | 1 | 0.019 0.039 0.146 | 6 | 3.603 | +2.397 | 16.79 | 1.59 |
| O1 | 1 | 0.393 0.259 0.946 | 6 | 7.340 | -1.340 | 15.67 | 1.55 |
| O2 | 1 | 0.263 0.659 0.584 | 6 | 7.327 | -1.327 | 15.84 | 1.56 |
| O3 | 1 | 0.856 0.944 0.410 | 6 | 7.337 | -1.337 | 19.28 | 1.66 |
| O4 | 1 | 0.426 0.793 0.428 | 6 | 7.323 | -1.323 | 17.45 | 1.61 |
| O5 | 1 | 0.625 0.814 0.745 | 6 | 7.326 | -1.326 | 21.86 | 1.73 |
| O6 | 1 | 0.893 0.172 0.874 | 6 | 7.354 | -1.354 | 15.09 | 1.53 |
| O7 | 1 | 0.623 0.558 0.051 | 6 | 7.322 | -1.322 | 13.70 | 1.48 |
| O8 | 1 | 0.400 0.250 0.321 | 6 | 7.327 | -1.327 | 18.08 | 1.63 |
| O9 | 1 | 0.322 0.174 0.547 | 6 | 7.362 | -1.362 | 16.20 | 1.57 |
| O10 | 1 | 0.356 0.076 0.709 | 6 | 7.342 | -1.342 | 18.39 | 1.64 |
| O11 | 1 | 0.828 0.435 0.390 | 6 | 7.327 | -1.327 | 14.00 | 1.50 |
| O12 | 1 | 0.722 0.790 0.018 | 6 | 7.312 | -1.312 | 18.32 | 1.64 |
| O13 | 1 | 0.634 0.571 0.669 | 6 | 7.321 | -1.321 | 15.65 | 1.55 |
| O14 | 1 | 0.851 0.716 0.436 | 6 | 7.316 | -1.316 | 15.47 | 1.55 |
| O15 | 1 | 0.145 0.386 0.840 | 6 | 7.338 | -1.338 | 14.15 | 1.50 |
| O16 | 1 | 0.265 0.633 0.771 | 6 | 7.312 | -1.312 | 16.24 | 1.57 |
| O17 | 1 | 0.068 0.386 0.029 | 6 | 7.307 | -1.307 | 14.97 | 1.53 |
| O18 | 1 | 0.620 0.742 0.256 | 6 | 7.324 | -1.324 | 16.14 | 1.57 |
| O19 | 1 | 0.498 0.428 0.222 | 6 | 7.341 | -1.341 | 15.77 | 1.56 |
| O20 | 1 | 0.753 0.122 0.617 | 6 | 7.332 | -1.332 | 16.32 | 1.57 |
| O21 | 1 | 0.109 0.694 0.081 | 6 | 7.311 | -1.311 | 16.58 | 1.58 |
| O22 | 1 | 0.392 0.488 0.413 | 6 | 7.320 | -1.320 | 13.67 | 1.48 |
| O23 | 1 | 0.820 0.587 0.892 | 6 | 7.364 | -1.364 | 15.21 | 1.54 |
| O24 | 1 | 0.597 0.315 0.733 | 6 | 7.306 | -1.306 | 13.39 | 1.47 |
| O25 | 1 | 0.985 0.391 0.613 | 6 | 7.002 | -1.002 | 14.80 | 1.52 |
| O26 | 1 | 0.087 0.577 0.264 | 6 | 7.068 | -1.068 | 14.55 | 1.51 |
| O27 | 1 | 0.247 0.018 0.088 | 6 | 7.212 | -1.212 | 20.17 | 1.69 |
| O28 | 1 | 0.829 0.114 0.099 | 6 | 7.225 | -1.225 | 19.28 | 1.66 |

For an error bar the charges were found again in r²SCAN with lighter settings: 500 eV, a 3×2×1 mesh, a grid of 60×120×150 points and no rVV10.

```
* Integrated atomic properties
# Integrable properties 1 to 4
# Id   cp   ncp   Name  Z   mult     Volume            Pop             Lap          electrons
  1    1    1      O    8   --   1.05619961E+02  9.34722373E+00 -7.43145958E-01  7.33186023E+00
  2    2    2      O    8   --   1.06734852E+02  9.29819790E+00 -2.75807339E-01  7.32053444E+00
  3    3    3      O    8   --   1.29758491E+02  9.26116173E+00  7.37716527E-01  7.32404691E+00
  4    4    4      O    8   --   1.17861650E+02  9.29434864E+00  1.38028485E-02  7.31629341E+00
  5    5    5      O    8   --   1.47034712E+02  9.25903846E+00 -3.99480754E-01  7.31285734E+00
  6    6    6      O    8   --   1.01660835E+02  9.30177075E+00 -2.22678813E-01  7.34394825E+00
  7    7    7      O    8   --   9.24145891E+01  9.27163612E+00  5.75980661E-01  7.31543403E+00
  8    8    8      O    8   --   1.21545944E+02  9.72203987E+00 -6.42198730E-01  7.31421793E+00
  9    9    9      O    8   --   1.09435059E+02  9.39203756E+00  1.74727720E-01  7.35509905E+00
  10   10   10     O    8   --   1.24073665E+02  9.34643457E+00 -8.48307412E-01  7.33370313E+00
  11   11   11     O    8   --   9.43338374E+01  9.26341427E+00  1.59424834E+00  7.31833423E+00
  12   12   12     O    8   --   1.23284257E+02  9.25079219E+00 -5.28683098E-01  7.30018183E+00
  13   13   13     O    8   --   1.05597565E+02  9.26173174E+00  4.42646559E-01  7.31306054E+00
  14   14   14     O    8   --   1.04064722E+02  9.32653373E+00 -1.03220836E+00  7.30726538E+00
  15   15   15     O    8   --   9.53935338E+01  9.30447054E+00  1.04477985E+00  7.32910848E+00
  16   16   16     O    8   --   1.09767317E+02  9.40967658E+00 -1.87004547E-01  7.30563612E+00
  17   17   17     O    8   --   1.00868877E+02  9.31733955E+00  9.60634450E-02  7.29961362E+00
  18   18   18     O    8   --   1.08929146E+02  9.35496634E+00  2.67504455E-01  7.31567103E+00
  19   19   19     O    8   --   1.06341821E+02  9.33494512E+00 -7.10099551E-01  7.33337379E+00
  20   20   20     O    8   --   1.10017609E+02  9.26809488E+00  8.65727998E-01  7.32457429E+00
  21   21   21     O    8   --   1.11741916E+02  9.25854684E+00  1.38668960E-01  7.30425709E+00
  22   22   22     O    8   --   9.21029558E+01  9.24752190E+00  6.02495998E-01  7.31151335E+00
  23   23   23     O    8   --   1.02737635E+02  9.30772969E+00 -6.23259756E-01  7.35557433E+00
  24   24   24     O    8   --   9.01337937E+01  9.45490273E+00 -2.93900928E-01  7.29459791E+00
  25   25   25     O    8   --   9.97956076E+01  9.28672514E+00 -1.25254489E-01  6.99647710E+00
  26   26   26     O    8   --   9.83221451E+01  9.02441493E+00 -2.25001008E+00  7.06467932E+00
  27   27   27     O    8   --   1.36134162E+02  9.23594085E+00  1.03790872E-01  7.20467485E+00
  28   28   28     O    8   --   1.30057679E+02  9.21951810E+00  3.12941153E-01  7.21692543E+00
  29   29   29     S    16  --   2.68683162E+01  1.14934882E+01  4.24001643E-01  2.12465749E+00
  30   30   30     S    16  --   2.52847849E+01  1.22583430E+01 -1.15869845E+00  2.13848475E+00
  31   31   31     S    16  --   2.62148554E+01  1.22547617E+01  8.82458593E-01  2.14806750E+00
  32   32   32     S    16  --   2.55667679E+01  1.14789981E+01 -2.64136624E-01  2.15554161E+00
  33   33   33     S    16  --   2.64317320E+01  1.18139905E+01  4.39760579E-01  2.14224199E+00
  34   34   34     S    16  --   2.64366813E+01  1.17421887E+01  2.33267582E-01  2.13352525E+00
  35   35   35     S    16  --   1.13194555E+02  1.38343016E+01 -3.17622382E-01  3.61806264E+00
  36   36   36     Ti   22  --   4.98248036E+01  1.88107431E+01 -1.34294091E-01  9.66481643E+00
  37   37   37     Ti   22  --   4.76623878E+01  1.99924197E+01  1.24546039E+00  9.62956254E+00
  38   38   38     Sn   50  --   6.73181077E+01  4.69106237E+01  1.15404111E+00  1.13166174E+01
  39   39   39     Sn   50  --   1.58227748E+02  4.71298479E+01 -2.36433018E+00  1.24011396E+01
  40   40   40     Sn   50  --   1.73620337E+02  4.83295860E+01  1.54970697E+00  1.23636786E+01
  41    --   --    ??   --  --   2.19362318E-01  9.13645221E-05  2.21329286E-01  9.04630436E-05
------------------------------------------------------------------------------------------------
  Sum                            3.84263478E+03  5.26670538E+02 -7.66370301E-12  2.76000000E+02
```

critic2 took 3.2 s, reading the grids included, with 16 threads (Intel(R) Xeon(R) Processor).

Then they were found with those settings in the hybrid HSE06.

```
       N       E                     dE             d eps       ncg     rms          rms(c)
DAV:   1    -0.336007394701E+03   -0.33601E+03   -0.51069E+00  2344   0.241E+01    0.187E+00
DAV:   2    -0.336015491023E+03   -0.80963E-02   -0.56172E-01  2432   0.808E+00    0.137E+00
DAV:   3    -0.336014079769E+03    0.14113E-02   -0.14346E-01  2408   0.417E+00    0.111E+00
DAV:   4    -0.336019960552E+03   -0.58808E-02   -0.43682E-02  2232   0.255E+00    0.896E-01
DAV:   5    -0.336020293014E+03   -0.33246E-03   -0.18039E-02  1916   0.137E+00    0.648E-01
DAV:   6    -0.336021084865E+03   -0.79185E-03   -0.72934E-03  1500   0.102E+00    0.482E-01
DAV:   7    -0.336021354085E+03   -0.26922E-03   -0.20127E-03   932   0.702E-01    0.363E-01
DAV:   8    -0.336021397609E+03   -0.43524E-04   -0.99473E-04   808   0.583E-01    0.274E-01
DAV:   9    -0.336021435224E+03   -0.37614E-04   -0.68720E-04   776   0.508E-01    0.206E-01
DAV:  10    -0.336021478961E+03   -0.43737E-04   -0.63650E-04   760   0.475E-01    0.156E-01
DAV:  11    -0.336021515789E+03   -0.36828E-04   -0.54556E-04   752   0.442E-01    0.117E-01
DAV:  12    -0.336021553502E+03   -0.37713E-04   -0.50090E-04   752   0.422E-01    0.893E-02
DAV:  13    -0.336021590693E+03   -0.37191E-04   -0.46846E-04   752   0.399E-01    0.668E-02
DAV:  14    -0.336021626627E+03   -0.35934E-04   -0.42578E-04   752   0.392E-01
   1 F= -.33602163E+03 E0= -.33602163E+03  d E =-.117037E-46
```

```
* Integrated atomic properties
# Integrable properties 1 to 4
# Id   cp   ncp   Name  Z   mult     Volume            Pop             Lap          electrons
  1    1    1      O    8   --   1.05756539E+02  9.35414954E+00 -7.13400524E-01  7.33813928E+00
  2    2    2      O    8   --   1.06834132E+02  9.31316818E+00 -2.44688785E-01  7.33503870E+00
  3    3    3      O    8   --   1.30231165E+02  9.26937973E+00  7.12163800E-01  7.33249550E+00
  4    4    4      O    8   --   1.18083338E+02  9.30541232E+00  1.29994594E-02  7.32735509E+00
  5    5    5      O    8   --   1.47734516E+02  9.27020200E+00 -4.17104497E-01  7.32327070E+00
  6    6    6      O    8   --   1.01762208E+02  9.30798061E+00 -2.02531523E-01  7.34948698E+00
  7    7    7      O    8   --   9.24421625E+01  9.27617863E+00  6.25215953E-01  7.31969692E+00
  8    8    8      O    8   --   1.22069128E+02  9.73339695E+00 -6.76095075E-01  7.32623651E+00
  9    9    9      O    8   --   1.09569806E+02  9.39915403E+00  1.69167706E-01  7.36170961E+00
  10   10   10     O    8   --   1.24413399E+02  9.35375872E+00 -7.68003375E-01  7.34001369E+00
  11   11   11     O    8   --   9.45097521E+01  9.27746019E+00  1.48836544E+00  7.33237159E+00
  12   12   12     O    8   --   1.23643767E+02  9.26120197E+00 -5.58148694E-01  7.31050986E+00
  13   13   13     O    8   --   1.05714162E+02  9.27730856E+00  4.45317492E-01  7.32793098E+00
  14   14   14     O    8   --   1.04222977E+02  9.34099254E+00 -1.04338158E+00  7.32157839E+00
  15   15   15     O    8   --   9.55176430E+01  9.31596336E+00  1.02642768E+00  7.33980918E+00
  16   16   16     O    8   --   1.10037479E+02  9.42554819E+00 -1.54801238E-01  7.32093679E+00
  17   17   17     O    8   --   1.00939773E+02  9.32238439E+00  9.47993260E-02  7.30429203E+00
  18   18   18     O    8   --   1.09110270E+02  9.36078730E+00  2.61973829E-01  7.32180277E+00
  19   19   19     O    8   --   1.06456532E+02  9.34067629E+00 -6.75815665E-01  7.33919744E+00
  20   20   20     O    8   --   1.10158066E+02  9.27623179E+00  7.69101505E-01  7.33180612E+00
  21   21   21     O    8   --   1.11831383E+02  9.26384926E+00  1.38782032E-01  7.30955896E+00
  22   22   22     O    8   --   9.22514854E+01  9.26203646E+00  7.06536360E-01  7.32595665E+00
  23   23   23     O    8   --   1.02789580E+02  9.31726660E+00 -6.14247050E-01  7.36455340E+00
  24   24   24     O    8   --   9.02821812E+01  9.46903441E+00 -2.92200491E-01  7.30792631E+00
  25   25   25     O    8   --   1.00112007E+02  9.30802804E+00 -1.31778208E-01  7.01780760E+00
  26   26   26     O    8   --   9.84842977E+01  9.04382016E+00 -2.24333783E+00  7.08457254E+00
  27   27   27     O    8   --   1.36969024E+02  9.25090632E+00  7.16004991E-02  7.22022626E+00
  28   28   28     O    8   --   1.30902489E+02  9.23424119E+00  3.47315817E-01  7.23211901E+00
  29   29   29     S    16  --   2.64968596E+01  1.14822487E+01  4.28079236E-01  2.11382055E+00
  30   30   30     S    16  --   2.50180612E+01  1.22482783E+01 -1.17156073E+00  2.12863013E+00
  31   31   31     S    16  --   2.58641750E+01  1.22423435E+01  8.93520727E-01  2.13589816E+00
  32   32   32     S    16  --   2.52993279E+01  1.14689528E+01 -2.62551616E-01  2.14570045E+00
  33   33   33     S    16  --   2.61052207E+01  1.18028141E+01  4.43201476E-01  2.13136931E+00
  34   34   34     S    16  --   2.60761826E+01  1.17301397E+01  2.37010145E-01  2.12194103E+00
  35   35   35     S    16  --   1.11785926E+02  1.37978176E+01 -3.31687228E-01  3.58326330E+00
  36   36   36     Ti   22  --   4.93003359E+01  1.87404819E+01 -8.84939892E-02  9.59477836E+00
  37   37   37     Ti   22  --   4.71071191E+01  1.99140395E+01  1.08989722E+00  9.55156238E+00
  38   38   38     Sn   50  --   6.69397714E+01  4.68946518E+01  1.06538329E+00  1.13012386E+01
  39   39   39     Sn   50  --   1.57239385E+02  4.71108953E+01 -2.18491683E+00  1.23835189E+01
  40   40   40     Sn   50  --   1.72356803E+02  4.83071748E+01  1.48219956E+00  1.23417941E+01
  41    --   --    ??   --  --   2.16350395E-01  8.33924452E-05  2.65686377E-01  8.55068385E-05
------------------------------------------------------------------------------------------------
  Sum                            3.84263478E+03  5.26670439E+02  8.29725177E-13  2.76000000E+02
```

The error bar is the root of the sum of the squares of the two changes in each element's mean. It covers the settings and the choice between these two functionals, and not the choice of how to divide space.

| Element | First run (e) | Lighter settings (e) | HSE06 (e) | ± |
| --- | --- | --- | --- | --- |
| Ti | +2.358 | +2.353 | +2.427 | 0.074 |
| Sn | +1.974 | +1.973 | +1.991 | 0.018 |
| S | +3.680 | +3.648 | +3.663 | 0.035 |
| O | -1.300 | -1.292 | -1.302 | 0.014 |

Hirshfeld's rule divides space otherwise. It shares the density at each point among the atoms in proportion to their free, neutral densities, and usually gives smaller charges. Here it was applied to the smooth valence density of the first run.

```
* Integrated atomic properties
# Integrable properties 1 to 4
# Id   cp   ncp   Name  Z   mult     Volume            Pop             Lap          electrons
  1    1    1      O    8   --   7.13151195E+01  8.22480139E+00 -2.18824982E+00  6.22911306E+00
  2    2    2      O    8   --   6.71749287E+01  8.32616072E+00 -2.33870226E+00  6.22708905E+00
  3    3    3      O    8   --   8.26578463E+01  8.22093255E+00 -2.12317822E+00  6.22185762E+00
  4    4    4      O    8   --   7.56008345E+01  8.25251588E+00 -2.25203114E+00  6.21563411E+00
  5    5    5      O    8   --   9.44241513E+01  8.40672176E+00 -1.99355983E+00  6.25578811E+00
  6    6    6      O    8   --   6.55006819E+01  8.23082128E+00 -2.34115661E+00  6.23006698E+00
  7    7    7      O    8   --   6.17038196E+01  8.27465051E+00 -2.36148941E+00  6.22131367E+00
  8    8    8      O    8   --   8.12050340E+01  8.24375848E+00 -1.99748905E+00  6.24436305E+00
  9    9    9      O    8   --   6.83422245E+01  8.25671153E+00 -2.38400088E+00  6.22885930E+00
  10   10   10     O    8   --   8.01068088E+01  8.20027055E+00 -2.22495364E+00  6.22965156E+00
  11   11   11     O    8   --   6.06756722E+01  8.20713583E+00 -2.39270766E+00  6.21489139E+00
  12   12   12     O    8   --   8.47254188E+01  8.26747533E+00 -1.91758058E+00  6.25082532E+00
  13   13   13     O    8   --   6.65582806E+01  8.19340993E+00 -2.30644725E+00  6.22085459E+00
  14   14   14     O    8   --   6.62840330E+01  8.19309169E+00 -2.32717115E+00  6.21608283E+00
  15   15   15     O    8   --   6.29641893E+01  8.21328769E+00 -2.27502426E+00  6.21601480E+00
  16   16   16     O    8   --   7.03436169E+01  8.32804327E+00 -2.27590804E+00  6.23155837E+00
  17   17   17     O    8   --   6.81402313E+01  8.25885204E+00 -2.29571105E+00  6.21707387E+00
  18   18   18     O    8   --   7.04578825E+01  8.21583477E+00 -2.34032086E+00  6.21585412E+00
  19   19   19     O    8   --   6.91365195E+01  8.29232632E+00 -2.35997021E+00  6.20850883E+00
  20   20   20     O    8   --   7.51939990E+01  8.30422106E+00 -2.19788031E+00  6.22703828E+00
  21   21   21     O    8   --   7.29961716E+01  8.22385565E+00 -2.28987239E+00  6.22611582E+00
  22   22   22     O    8   --   6.02149927E+01  8.23536542E+00 -2.32639477E+00  6.21755133E+00
  23   23   23     O    8   --   6.52951218E+01  8.24266979E+00 -2.30558343E+00  6.22570105E+00
  24   24   24     O    8   --   6.13754512E+01  8.28503543E+00 -2.28459488E+00  6.22720474E+00
  25   25   25     O    8   --   6.48384265E+01  8.31986649E+00 -1.83921870E+00  6.33303989E+00
  26   26   26     O    8   --   6.37577700E+01  8.30980807E+00 -1.90108158E+00  6.34277685E+00
  27   27   27     O    8   --   9.21874874E+01  8.23401863E+00 -1.83780713E+00  6.19098119E+00
  28   28   28     O    8   --   8.81313141E+01  8.21498622E+00 -1.92314681E+00  6.19105066E+00
  29   29   29     S    16  --   1.18029329E+02  1.50759605E+01  5.63929162E+00  5.48543561E+00
  30   30   30     S    16  --   9.85029240E+01  1.54860713E+01  5.70576136E+00  5.49713324E+00
  31   31   31     S    16  --   1.11379880E+02  1.57744223E+01  5.66079470E+00  5.48657731E+00
  32   32   32     S    16  --   1.02254844E+02  1.50007970E+01  5.67903499E+00  5.50770295E+00
  33   33   33     S    16  --   1.08378884E+02  1.50672021E+01  5.75438799E+00  5.50622396E+00
  34   34   34     S    16  --   1.04497864E+02  1.51736664E+01  5.60384953E+00  5.49540151E+00
  35   35   35     S    16  --   1.81138735E+02  1.54789045E+01  3.43719270E+00  5.56783275E+00
  36   36   36     Ti   22  --   1.58897733E+02  2.05091886E+01  5.58859481E+00  1.14289725E+01
  37   37   37     Ti   22  --   1.58199905E+02  2.07045201E+01  5.61844250E+00  1.14155198E+01
  38   38   38     Sn   50  --   1.71545831E+02  4.78228087E+01  5.63953690E+00  1.32659534E+01
  39   39   39     Sn   50  --   2.45277792E+02  4.77627403E+01  3.68826334E+00  1.34808840E+01
  40   40   40     Sn   50  --   2.73223032E+02  4.75986807E+01  3.58608150E+00  1.33855053E+01
------------------------------------------------------------------------------------------------
  Sum                            3.84263478E+03  5.22631591E+02  2.09308126E-11  2.76000003E+02
```

critic2 took 14.8 s, reading the grids included, with 16 threads (AMD EPYC).

| Element | Valence | Mean N | Hirshfeld charge (e) | Bader charge (e) |
| --- | --- | --- | --- | --- |
| Ti | 12 | 11.422 | +0.578 | +2.358 |
| Sn | 14 | 13.377 | +0.623 | +1.974 |
| S | 6 | 5.507 | +0.493 | +3.680 |
| O | 6 | 6.231 | -0.231 | -1.300 |

The nominal charges are oxidation states that were assumed with the composition, and not calculated, so they need not be this structure's. Against them the mean Bader charges are Ti +2.36 for +4 (59%), Sn +1.97 for +2 (99%), S +3.68 for +6 (61%) and O -1.30 for -2 (65%).

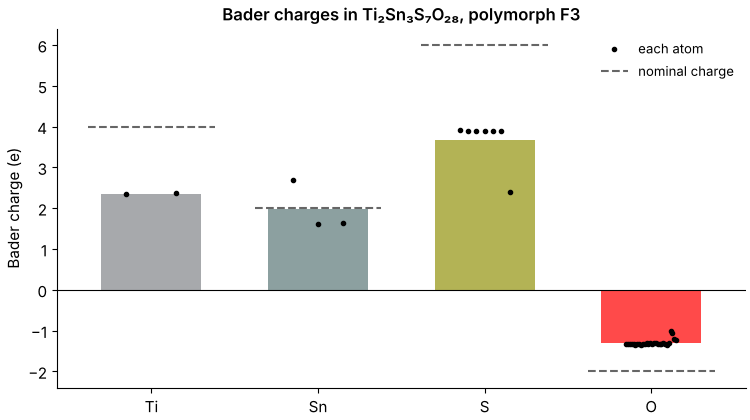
The Bader charge of each atom (dots) and each element's mean (bars), with the assumed nominal charges (dashed).

Neighbours are pairs with no third atom in the sphere that they span, and within 1.2 times either atom's nearest distance, with each distance scaled by the two covalent radii. A contact with under a fifth of the density of the densest one between the same elements is left out, as is one whose line dips twice. Along each pair's straight line the density of all electrons was interpolated, and its least value found. That lies close to the bond critical point of an unbent bond. It is low where closed shells touch, and higher where electrons are shared. Its place divides the distance into two radii.

| Pair | Distance (Å) | In the cell | Least density (e/Å³) | First radius (Å) | Second radius (Å) |
| --- | --- | --- | --- | --- | --- |
| S1–O3 | 1.427 | 1 | 2.294 | 0.57 | 0.86 |
| S6–O8 | 1.432 | 1 | 2.288 | 0.57 | 0.86 |
| S5–O12 | 1.433 | 1 | 2.279 | 0.57 | 0.86 |
| S7–O27 | 1.437 | 1 | 2.171 | 0.57 | 0.86 |
| S3–O5 | 1.440 | 1 | 2.248 | 0.58 | 0.86 |
| S7–O28 | 1.447 | 1 | 2.124 | 0.58 | 0.87 |
| S5–O23 | 1.450 | 1 | 2.174 | 0.58 | 0.87 |
| S2–O1 | 1.464 | 1 | 2.143 | 0.59 | 0.88 |
| S2–O15 | 1.467 | 1 | 2.106 | 0.59 | 0.88 |
| S4–O10 | 1.469 | 1 | 2.114 | 0.59 | 0.88 |
| S2–O6 | 1.471 | 1 | 2.083 | 0.59 | 0.88 |
| S1–O4 | 1.474 | 1 | 2.093 | 0.59 | 0.88 |
| S4–O20 | 1.474 | 1 | 2.109 | 0.59 | 0.88 |
| S4–O9 | 1.479 | 1 | 2.059 | 0.59 | 0.89 |
| S3–O2 | 1.485 | 1 | 2.024 | 0.59 | 0.89 |
| S6–O19 | 1.489 | 1 | 2.004 | 0.60 | 0.89 |
| S6–O22 | 1.490 | 1 | 2.011 | 0.60 | 0.89 |
| S6–O11 | 1.490 | 1 | 2.025 | 0.60 | 0.89 |
| S4–O24 | 1.492 | 1 | 2.019 | 0.60 | 0.90 |
| S1–O14 | 1.494 | 1 | 1.987 | 0.60 | 0.90 |
| S3–O13 | 1.496 | 1 | 1.983 | 0.60 | 0.90 |
| S1–O18 | 1.500 | 1 | 1.970 | 0.60 | 0.90 |
| S3–O16 | 1.501 | 1 | 1.987 | 0.60 | 0.90 |
| S2–O17 | 1.511 | 1 | 1.933 | 0.60 | 0.91 |
| S5–O21 | 1.516 | 1 | 1.908 | 0.61 | 0.91 |
| S5–O7 | 1.518 | 1 | 1.890 | 0.61 | 0.91 |
| Ti1–O25 | 1.678 | 1 | 1.495 | 0.86 | 0.82 |
| Ti2–O26 | 1.743 | 1 | 1.238 | 0.89 | 0.85 |
| Ti2–O14 | 1.925 | 1 | 0.707 | 0.96 | 0.96 |
| Ti2–O22 | 1.950 | 1 | 0.668 | 0.97 | 0.97 |
| Ti1–O13 | 2.004 | 1 | 0.565 | 1.00 | 1.00 |
| Ti1–O24 | 2.004 | 1 | 0.596 | 1.00 | 1.00 |
| Ti2–O11 | 2.014 | 1 | 0.578 | 1.01 | 1.01 |
| Ti2–O2 | 2.018 | 1 | 0.542 | 1.01 | 1.01 |
| Ti1–O16 | 2.019 | 1 | 0.574 | 1.01 | 1.01 |
| Ti2–O4 | 2.062 | 1 | 0.513 | 1.03 | 1.03 |
| Ti1–O15 | 2.075 | 1 | 0.468 | 1.04 | 1.04 |
| Ti1–O23 | 2.132 | 1 | 0.392 | 1.07 | 1.07 |
| Sn1–O26 | 1.979 | 1 | 0.808 | 1.01 | 0.97 |
| Sn1–O7 | 2.032 | 1 | 0.689 | 1.04 | 1.00 |
| Sn1–O21 | 2.056 | 1 | 0.657 | 1.05 | 1.01 |
| Sn1–O17 | 2.059 | 1 | 0.654 | 1.05 | 1.01 |
| Sn1–O18 | 2.080 | 1 | 0.615 | 1.06 | 1.02 |
| Sn1–O19 | 2.100 | 1 | 0.576 | 1.07 | 1.03 |
| Sn2–O25 | 2.170 | 1 | 0.512 | 1.11 | 1.06 |
| Sn2–O9 | 2.187 | 1 | 0.465 | 1.12 | 1.07 |
| Sn3–O6 | 2.228 | 1 | 0.416 | 1.14 | 1.09 |
| Sn3–O10 | 2.252 | 1 | 0.416 | 1.15 | 1.10 |
| Sn2–O20 | 2.275 | 1 | 0.406 | 1.16 | 1.11 |
| Sn3–O1 | 2.301 | 1 | 0.374 | 1.17 | 1.13 |
| Sn2–O3 | 2.458 | 1 | 0.254 | 1.28 | 1.18 |

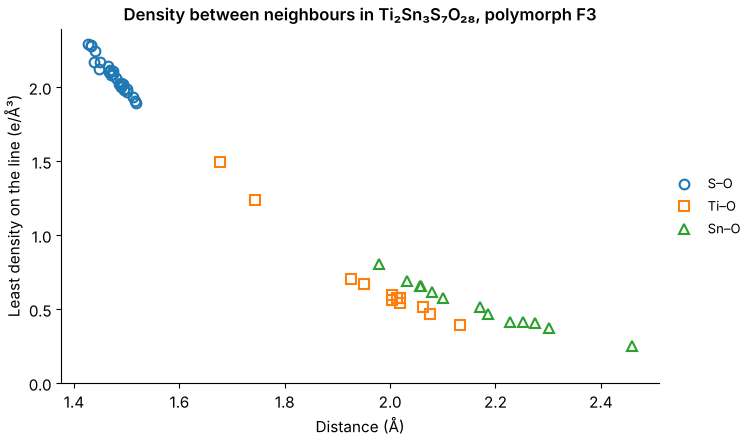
The least electron density on the straight line between each pair of neighbours, against their distance.

This is the density in e/Å³ along the densest contact of each pair of elements, against the share of the way from the first atom to the second.

| Share | S–O, 1.43 Å | Ti–O, 1.68 Å | Sn–O, 1.98 Å |
| --- | --- | --- | --- |
| 0.15 | 54.5 | 21.9 | 35.4 |
| 0.20 | 21 | 10.7 | 22.9 |
| 0.25 | 7.95 | 8.21 | 13.1 |
| 0.30 | 3.68 | 5.78 | 6.41 |
| 0.35 | 2.5 | 3.77 | 3.06 |
| 0.40 | 2.29 | 2.46 | 1.59 |
| 0.45 | 2.37 | 1.77 | 0.994 |
| 0.50 | 2.56 | 1.51 | 0.814 |
| 0.55 | 2.83 | 1.57 | 0.855 |
| 0.60 | 3.2 | 1.89 | 1.07 |
| 0.65 | 3.72 | 2.46 | 1.47 |
| 0.70 | 4.39 | 3.34 | 2.12 |
| 0.75 | 5.18 | 4.54 | 3.12 |
| 0.80 | 6.21 | 6 | 4.52 |
| 0.85 | 9.74 | 8.14 | 6.28 |

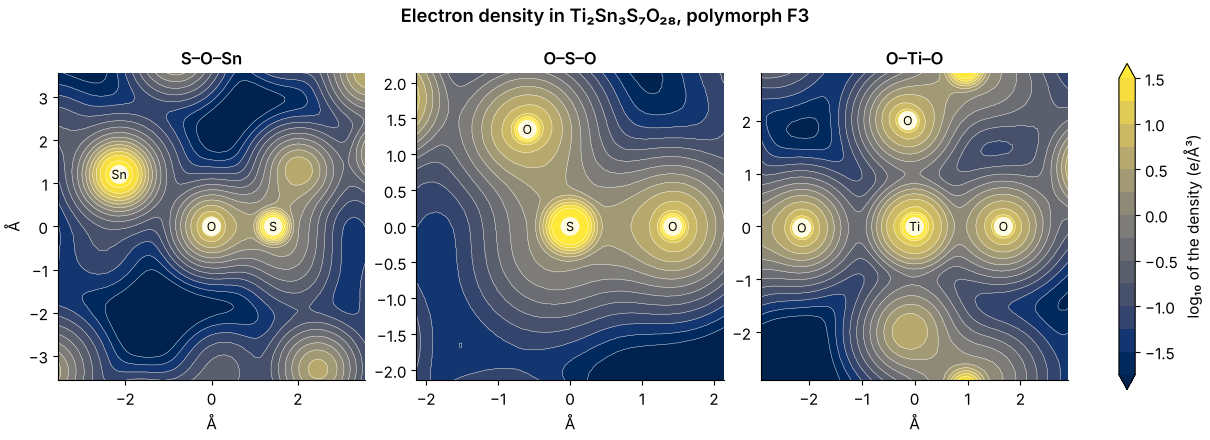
The density of all electrons in planes through S–O–Sn, O–S–O and O–Ti–O, with contours a quarter of a decade apart. Atoms within 0.35 Å of a plane are labelled.

The electron localisation function, ELF, is near 1 where electrons pair, 0.5 in a uniform gas, and near 0 between closed shells. It was found from the smooth valence orbitals on a grid of 30×64×80 points, so it is only qualitative near a nucleus, and means nothing inside the cores. These are its values along the same lines.

| Share | S–O | Ti–O | Sn–O |
| --- | --- | --- | --- |
| 0.25 | 0.43 | 0.78 | 0.04 |
| 0.30 | 0.61 | 0.76 | 0.10 |
| 0.35 | 0.73 | 0.65 | 0.17 |
| 0.40 | 0.79 | 0.48 | 0.23 |
| 0.45 | 0.82 | 0.32 | 0.26 |
| 0.50 | 0.83 | 0.30 | 0.31 |
| 0.55 | 0.83 | 0.43 | 0.45 |
| 0.60 | 0.81 | 0.63 | 0.64 |
| 0.65 | 0.76 | 0.76 | 0.78 |
| 0.70 | 0.69 | 0.79 | 0.82 |
| 0.75 | 0.58 | 0.76 | 0.80 |

| Pair | Mean ELF where the density is least |
| --- | --- |
| S–O | 0.81 |
| Ti–O | 0.17 |
| Sn–O | 0.22 |

Its maxima above 0.6 that lie over 0.45 Å from every nucleus mark bonding pairs, lone pairs, or the closed outer shell of an anion or a cation. One this close to a heavy atom can lie inside its core. In a void with almost no density the function is unreliable. Those over 0.5 Å beyond the nearest atom's covalent radius aren't listed. This is the highest beside each site.

| Nearest site | ELF | Fractional position | Distance (Å) | Next nearest | Its distance (Å) |
| --- | --- | --- | --- | --- | --- |
| S7 | 0.99 | 0.000 0.016 0.200 | 0.78 | O28 | 1.96 |
| O27 | 0.90 | 0.267 0.047 0.050 | 0.62 | S7 | 1.83 |
| O28 | 0.90 | 0.833 0.141 0.062 | 0.58 | S7 | 1.88 |
| O7 | 0.89 | 0.633 0.500 0.038 | 0.59 | S5 | 1.85 |
| O17 | 0.89 | 0.000 0.344 0.050 | 0.62 | S2 | 1.79 |
| O21 | 0.89 | 0.133 0.750 0.112 | 0.58 | S5 | 1.79 |
| O18 | 0.89 | 0.733 0.750 0.238 | 0.63 | S1 | 1.81 |
| O10 | 0.89 | 0.300 0.016 0.675 | 0.63 | S4 | 1.80 |
| O20 | 0.89 | 0.833 0.109 0.650 | 0.57 | S4 | 1.83 |
| O1 | 0.89 | 0.500 0.297 0.950 | 0.57 | S2 | 1.83 |
| O19 | 0.89 | 0.533 0.391 0.188 | 0.56 | S6 | 1.80 |
| O16 | 0.89 | 0.333 0.656 0.825 | 0.66 | S3 | 1.84 |
| O4 | 0.89 | 0.433 0.828 0.475 | 0.59 | S1 | 1.82 |
| O22 | 0.89 | 0.433 0.484 0.462 | 0.62 | S6 | 1.78 |
| O24 | 0.89 | 0.533 0.328 0.775 | 0.65 | S4 | 1.88 |
| O14 | 0.89 | 0.867 0.734 0.488 | 0.60 | S1 | 1.80 |
| O9 | 0.88 | 0.333 0.125 0.512 | 0.58 | S4 | 1.70 |
| O15 | 0.88 | 0.233 0.375 0.812 | 0.60 | S2 | 1.78 |
| O13 | 0.88 | 0.600 0.531 0.625 | 0.57 | S3 | 1.81 |
| O11 | 0.88 | 0.867 0.406 0.425 | 0.60 | S6 | 1.85 |
| O8 | 0.88 | 0.433 0.203 0.288 | 0.61 | S6 | 1.83 |
| O5 | 0.88 | 0.733 0.828 0.725 | 0.63 | S3 | 1.79 |
| O6 | 0.88 | 0.900 0.141 0.825 | 0.62 | S2 | 1.78 |
| O12 | 0.88 | 0.700 0.812 0.975 | 0.63 | S5 | 1.83 |
| O3 | 0.88 | 0.967 0.953 0.400 | 0.58 | S1 | 1.78 |
| O2 | 0.88 | 0.200 0.703 0.588 | 0.59 | S3 | 1.79 |
| O23 | 0.88 | 0.700 0.562 0.862 | 0.61 | S5 | 1.76 |
| O26 | 0.86 | 0.967 0.547 0.238 | 0.61 | Ti2 | 2.06 |
| O25 | 0.86 | 0.067 0.406 0.588 | 0.57 | Ti1 | 2.10 |
| Ti1 | 0.85 | 0.000 0.469 0.750 | 0.47 | O25 | 1.66 |
| S6 | 0.85 | 0.667 0.422 0.362 | 0.71 | O11 | 0.79 |
| Ti2 | 0.85 | 0.100 0.609 0.450 | 0.52 | O2 | 1.62 |
| S1 | 0.84 | 0.767 0.766 0.412 | 0.71 | O14 | 0.79 |
| Sn3 | 0.83 | 0.167 0.906 0.850 | 1.77 | O5 | 2.66 |
| Sn2 | 0.82 | 0.833 0.156 0.350 | 1.45 | O3 | 2.45 |

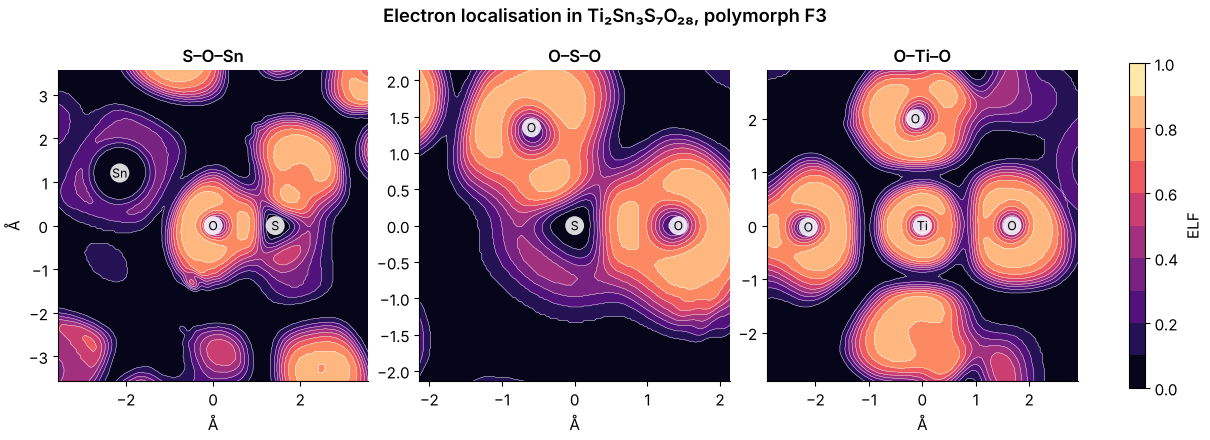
The electron localisation function of the valence electrons in planes through S–O–Sn, O–S–O and O–Ti–O. Atoms within 0.35 Å of a plane are labelled, and values inside their cores mean nothing. Any specks or ragged edges where the density is low are numerical noise.

VASP averages an electron's electrostatic energy in the smooth density over a small sphere round each nucleus. Between atoms of one element, a lower energy tends to bind the core electrons more tightly. It isn't a core level, which also feels exchange and correlation, and the true shape of the atom's own shells inside its sphere. So calculated core levels can split by more or less. These are VASP's values in eV, with the atoms in order of atomic number.

```
 average (electrostatic) potential at core
       1-121.8882       2-121.8019       3-121.8519       4-122.2908       5-121.1873
       6-122.1238       7-122.4052       8-121.7301       9-121.8548      10-121.8227
      11-122.4025      12-121.4333      13-121.8819      14-122.5254      15-122.0180
      16-121.7940      17-122.4476      18-122.5451      19-122.5139      20-121.6332
      21-122.3288      22-122.4770      23-121.8138      24-121.8442      25-121.0466
      26-121.5530      27-122.0779      28-122.1903      29-146.7067      30-146.6264
      31-146.1559      32-146.2496      33-146.4351      34-146.6759      35-144.6464
      36-107.5940      37-108.2573      38 -84.2807      39 -82.5904      40 -83.2000
```

| Site | Energy at the core (eV) | Below the element's mean (eV) | Madelung potential of the Bader charges (V) | Of the nominal charges (V) |
| --- | --- | --- | --- | --- |
| Ti1 | -107.594 | -0.33 | -26.85 | -44.89 |
| Ti2 | -108.257 | +0.33 | -24.92 | -43.74 |
| Sn1 | -84.281 | +0.92 | -24.91 | -31.22 |
| Sn2 | -82.590 | -0.77 | -15.41 | -20.18 |
| Sn3 | -83.200 | -0.16 | -18.14 | -22.52 |
| S1 | -146.707 | +0.49 | -43.53 | -67.93 |
| S2 | -146.626 | +0.41 | -46.97 | -73.51 |
| S3 | -146.156 | -0.06 | -46.23 | -69.86 |
| S4 | -146.250 | +0.04 | -46.78 | -71.54 |
| S5 | -146.435 | +0.22 | -44.65 | -70.77 |
| S6 | -146.676 | +0.46 | -43.58 | -67.81 |
| S7 | -144.646 | -1.57 | -27.53 | -52.55 |
| O1 | -121.888 | -0.09 | +18.95 | +27.29 |
| O2 | -121.802 | -0.18 | +20.95 | +32.85 |
| O3 | -121.852 | -0.13 | +22.46 | +34.87 |
| O4 | -122.291 | +0.31 | +23.29 | +34.73 |
| O5 | -121.187 | -0.79 | +19.44 | +30.79 |
| O6 | -122.124 | +0.14 | +19.42 | +29.17 |
| O7 | -122.405 | +0.42 | +22.57 | +25.73 |
| O8 | -121.730 | -0.25 | +23.01 | +38.25 |
| O9 | -121.855 | -0.13 | +20.59 | +30.78 |
| O10 | -121.823 | -0.16 | +18.98 | +28.78 |
| O11 | -122.403 | +0.42 | +23.36 | +34.58 |
| O12 | -121.433 | -0.55 | +21.42 | +35.55 |
| O13 | -121.882 | -0.10 | +20.73 | +32.85 |
| O14 | -122.525 | +0.54 | +23.50 | +35.09 |
| O15 | -122.018 | +0.04 | +20.89 | +30.95 |
| O16 | -121.794 | -0.19 | +20.61 | +32.87 |
| O17 | -122.448 | +0.47 | +20.97 | +25.16 |
| O18 | -122.545 | +0.56 | +24.92 | +31.59 |
| O19 | -122.514 | +0.53 | +23.59 | +28.79 |
| O20 | -121.633 | -0.35 | +19.44 | +29.40 |
| O21 | -122.329 | +0.35 | +22.94 | +29.18 |
| O22 | -122.477 | +0.50 | +23.73 | +35.09 |
| O23 | -121.814 | -0.17 | +22.21 | +33.13 |
| O24 | -121.844 | -0.14 | +20.24 | +31.59 |
| O25 | -121.047 | -0.93 | +12.04 | +22.07 |
| O26 | -121.553 | -0.43 | +16.97 | +20.16 |
| O27 | -122.078 | +0.10 | +14.54 | +38.05 |
| O28 | -122.190 | +0.21 | +14.28 | +36.42 |

The Madelung potentials are Ewald sums over point charges at the other nuclei. A higher one binds electrons more tightly, but it leaves out the atom's own charge and the shapes of its neighbours, so it need not follow small shifts. Their energy, E = ½ Σ qV, is -26.51 eV per atom with the Bader charges and -63.72 with the nominal ones.

## Thermal conductivity of the lattice of polymorph F3

The phonons here are calculated in the learned interatomic potential that was used for the structure search.

Phonons carry heat in two ways. Each mode travels as a particle until it is scattered, which gives κ = Σ c·v·v·τ/V from its heat capacity c, group velocity v and lifetime τ. Where branches lie closer together than their widths, heat also passes between them like a wave. That second part, the coherence, comes from the terms of the Green–Kubo formula that join two different branches at one wave vector, each weighted by a Lorentzian of their difference in frequency with the sum of their widths. It is negligible in simple crystals, but its share grows with temperature, and it can dominate in large or soft cells. Both need the modes' widths, and so the cubic part of the energy.

Polymorph F3's values are those of ordering F3-1 (P1, 40 atoms) alone. It stands for 100% of the weight at 300 K, which is its own and that of any other orderings that weren't calculated and are assigned to it. It is periodic, so disorder among the sites isn't included.

### Polymorph F3

The structure (40 atoms in the primitive cell) is at rest in the potential, and its harmonic constants come from a supercell of 2840 atoms.

#### How anharmonic it is

Six supercells were drawn at each temperature from the harmonic phonons' own distribution of displacements, with zero-point motion and without modes under 0.3 THz. The measure is the rms of the force that the harmonic constants miss, over the rms of the whole force. The test's supercell is smaller than the phonons', and has harmonic constants of its own. Perturbation theory is taken here to be rough where that passes 0.4.

| T (K) | All atoms | O | S | Ti | Sn |
| --- | --- | --- | --- | --- | --- |
| 100 | 0.314 | 0.343 | 0.286 | 0.176 | 0.223 |
| 300 | 0.469 | 0.517 | 0.420 | 0.228 | 0.300 |
| 600 | 0.805 | 0.872 | 0.572 | 0.318 | 0.592 |

#### Third-order force constants

Each atom of the primitive cell was moved by ±0.03 Å along each axis, together with each atom within 5.45 Å of it, in a supercell of 160 atoms. That took 71,496 supercells. From the force F on a third atom, Φ = −[F(+,+) − F(+,−) − F(−,+) + F(−,−)]/(4h²), where h is the step. The constants were kept for the 49,366 ordered sets of three atoms, the first in the primitive cell, that all lie within that range of one another. They should not depend on the order of the three, and averaging over the orders changed them by 0.29%. They should also sum to zero over any one atom, since moving the whole crystal costs nothing. The cut-off breaks that rule slightly, and restoring it changed them by 0.53%.

#### Widths

A mode decays into two others, or merges with one, at a rate given by the golden rule, and its width is that rate over 2π. The sum runs over a mesh of 108 wave vectors, of which 55 are distinct, with tetrahedra for the conservation of energy. Natural isotopes add a width that doesn't depend on temperature. Widths here are full widths in THz, and a lifetime is τ = 1/(2π × width). These are the optical modes at Γ. The rule fails for a mode that is wider than its frequency, and overstates the isotopes' width in a flat branch. No separate long-range electric term is added to the phonons, so the splitting of longitudinal from transverse optical modes is missing at Γ and rough near it.

| Mode | THz | Width at 100 K | 300 K | 600 K | From isotopes | Lifetime at 300 K (ps) |
| --- | --- | --- | --- | --- | --- | --- |
| 5 | 1.20 | overdamped | overdamped | overdamped | 0.0001 | overdamped |
| 6 | 1.46 | overdamped | overdamped | overdamped | 0.0003 | overdamped |
| 7 | 1.50 | 0.5434 | overdamped | overdamped | 0.0001 | overdamped |
| 8 | 1.75 | overdamped | overdamped | overdamped | 0.0004 | overdamped |
| 9 | 1.91 | overdamped | overdamped | overdamped | 0.0004 | overdamped |
| 10 | 2.08 | 0.3080 | 0.9326 | 1.8685 | 0.0002 | 0.171 |
| 11 | 2.15 | 0.8476 | overdamped | overdamped | 0.0005 | overdamped |
| 12 | 2.24 | 0.1176 | 0.3613 | 0.7250 | 0.0005 | 0.440 |
| 13 | 2.41 | 1.5330 | overdamped | overdamped | 0.0008 | overdamped |
| 14 | 2.73 | 2.5656 | overdamped | overdamped | 0.0004 | overdamped |
| 15 | 2.78 | 0.2664 | 0.8114 | 1.6268 | 0.0003 | 0.196 |
| 16 | 2.88 | 0.1148 | 0.3567 | 0.7175 | 0.0015 | 0.444 |
| 17 | 3.06 | 0.6071 | 1.8268 | overdamped | 0.0002 | 0.0871 |
| 18 | 3.28 | 0.1224 | 0.3821 | 0.7703 | 0.0006 | 0.416 |
| 19 | 3.38 | 0.2861 | 0.8740 | 1.7535 | 0.0003 | 0.182 |
| 20 | 3.44 | 0.3721 | 1.1404 | 2.2888 | 0.0001 | 0.140 |
| 21 | 3.53 | 0.9817 | 2.9447 | overdamped | 0.0002 | 0.0540 |
| 22 | 3.81 | 0.0843 | 0.2900 | 0.5921 | 0.0005 | 0.548 |
| 23 | 3.86 | 0.5119 | 1.5339 | 3.0697 | 0.0004 | 0.104 |
| 24 | 4.02 | 0.3613 | 1.0916 | 2.1876 | 0.0003 | 0.146 |
| 25 | 4.25 | 0.2720 | 0.8333 | 1.6735 | 0.0005 | 0.191 |
| 26 | 4.52 | 0.1752 | 0.5317 | 1.0678 | 0.0006 | 0.299 |
| 27 | 4.62 | 0.0744 | 0.2429 | 0.4942 | 0.0003 | 0.654 |
| 28 | 4.63 | 0.2280 | 0.6911 | 1.3872 | 0.0003 | 0.230 |
| 29 | 4.76 | 0.1255 | 0.3912 | 0.7908 | 0.0002 | 0.407 |
| 30 | 4.80 | 0.0746 | 0.2374 | 0.4817 | 0.0007 | 0.668 |
| 31 | 4.90 | 0.0928 | 0.2996 | 0.6087 | 0.0005 | 0.530 |
| 32 | 4.96 | 0.1364 | 0.4232 | 0.8522 | 0.0006 | 0.376 |
| 33 | 5.19 | 0.0755 | 0.2460 | 0.5007 | 0.0003 | 0.646 |
| 34 | 5.41 | 0.0849 | 0.2657 | 0.5390 | 0.0006 | 0.598 |
| 35 | 5.68 | 0.0753 | 0.2426 | 0.4996 | 0.0006 | 0.654 |
| 36 | 5.78 | 0.0888 | 0.2801 | 0.5690 | 0.0013 | 0.566 |
| 37 | 5.82 | 0.2050 | 0.6103 | 1.2240 | 0.0012 | 0.260 |
| 38 | 5.85 | 0.1456 | 0.4416 | 0.8875 | 0.0009 | 0.360 |
| 39 | 6.26 | 0.1326 | 0.3988 | 0.8044 | 0.0001 | 0.399 |
| 40 | 6.29 | 0.0710 | 0.2178 | 0.4421 | 0.0000 | 0.731 |
| 41 | 6.68 | 0.1028 | 0.3101 | 0.6268 | 0.0011 | 0.511 |
| 42 | 6.81 | 0.0772 | 0.2311 | 0.4666 | 0.0038 | 0.678 |
| 43 | 7.14 | 0.0820 | 0.2496 | 0.5082 | 0.0000 | 0.637 |
| 44 | 7.19 | 0.1197 | 0.3524 | 0.7094 | 0.0002 | 0.451 |
| 45 | 7.48 | 0.0842 | 0.2551 | 0.5171 | 0.0029 | 0.617 |
| 46 | 7.67 | 0.1085 | 0.3061 | 0.6119 | 0.0025 | 0.516 |
| 47 | 7.80 | 0.0849 | 0.2424 | 0.4874 | 0.0012 | 0.653 |
| 48 | 8.02 | 0.1195 | 0.3398 | 0.6822 | 0.0004 | 0.468 |
| 49 | 8.26 | 0.0898 | 0.2487 | 0.4984 | 0.0018 | 0.635 |
| 50 | 8.67 | 0.1135 | 0.3281 | 0.6668 | 0.0021 | 0.482 |
| 51 | 8.87 | 0.1013 | 0.3136 | 0.6492 | 0.0018 | 0.505 |
| 52 | 8.96 | 0.1030 | 0.2926 | 0.5984 | 0.0028 | 0.539 |
| 53 | 9.12 | 0.0859 | 0.2487 | 0.5054 | 0.0023 | 0.634 |
| 54 | 9.21 | 0.0975 | 0.2767 | 0.5617 | 0.0026 | 0.570 |
| 55 | 9.32 | 0.1013 | 0.2749 | 0.5559 | 0.0060 | 0.566 |
| 56 | 9.74 | 0.0883 | 0.2492 | 0.5066 | 0.0040 | 0.628 |
| 57 | 9.97 | 0.0863 | 0.2752 | 0.6050 | 0.0005 | 0.577 |
| 58 | 10.52 | 0.0947 | 0.2950 | 0.6289 | 0.0021 | 0.536 |
| 59 | 11.13 | 0.1494 | 0.3704 | 0.7371 | 0.0106 | 0.418 |
| 60 | 12.41 | 0.1110 | 0.3291 | 0.6936 | 0.0095 | 0.470 |
| 61 | 12.92 | 0.0635 | 0.1659 | 0.3320 | 0.0050 | 0.931 |
| 62 | 13.02 | 0.0432 | 0.1092 | 0.2182 | 0.0005 | 1.45 |
| 63 | 13.18 | 0.0622 | 0.1655 | 0.3326 | 0.0018 | 0.951 |
| 64 | 13.26 | 0.0633 | 0.1596 | 0.3165 | 0.0168 | 0.902 |
| 65 | 13.46 | 0.0721 | 0.1800 | 0.3617 | 0.0003 | 0.883 |
| 66 | 13.74 | 0.0710 | 0.1755 | 0.3471 | 0.0196 | 0.815 |
| 67 | 14.39 | 0.0743 | 0.1937 | 0.3898 | 0.0125 | 0.772 |
| 68 | 14.50 | 0.0735 | 0.1744 | 0.3451 | 0.0008 | 0.908 |
| 69 | 14.65 | 0.0553 | 0.1422 | 0.2873 | 0.0013 | 1.11 |
| 70 | 14.87 | 0.0713 | 0.2006 | 0.4077 | 0.0011 | 0.789 |
| 71 | 14.95 | 0.1339 | 0.3284 | 0.6559 | 0.0013 | 0.483 |
| 72 | 15.05 | 0.0916 | 0.2233 | 0.4404 | 0.0030 | 0.703 |
| 73 | 15.75 | 0.0788 | 0.2008 | 0.4067 | 0.0763 | 0.574 |
| 74 | 16.11 | 0.0122 | 0.0318 | 0.0627 | 0.0761 | 1.47 |
| 75 | 17.67 | 0.0435 | 0.1127 | 0.2241 | 0.0224 | 1.18 |
| 76 | 17.74 | 0.0359 | 0.0824 | 0.1661 | 0.0032 | 1.86 |
| 77 | 17.77 | 0.0421 | 0.1027 | 0.2033 | 0.0020 | 1.52 |
| 78 | 18.10 | 0.1028 | 0.2178 | 0.4144 | 0.0062 | 0.711 |
| 79 | 18.28 | 0.0441 | 0.0950 | 0.1832 | 0.0000 | 1.68 |
| 80 | 18.32 | 0.0637 | 0.1646 | 0.3273 | 0.0315 | 0.811 |
| 81 | 18.56 | 0.0571 | 0.1215 | 0.2331 | 0.0000 | 1.31 |
| 82 | 18.72 | 0.0696 | 0.1412 | 0.2672 | 0.0021 | 1.11 |
| 83 | 19.04 | 0.0484 | 0.1024 | 0.1961 | 0.1036 | 0.773 |
| 84 | 19.14 | 0.0984 | 0.1867 | 0.3510 | 0.0268 | 0.745 |
| 85 | 19.33 | 0.0868 | 0.1624 | 0.3054 | 0.0420 | 0.779 |
| 86 | 19.44 | 0.0968 | 0.1750 | 0.3288 | 0.0048 | 0.885 |
| 87 | 19.68 | 0.1404 | 0.2783 | 0.5281 | 0.0030 | 0.566 |
| 88 | 19.99 | 0.0990 | 0.2016 | 0.3856 | 0.0457 | 0.644 |
| 89 | 20.06 | 0.1797 | 0.3183 | 0.5906 | 0.0244 | 0.464 |
| 90 | 20.42 | 0.0947 | 0.2085 | 0.4142 | 0.0394 | 0.642 |
| 91 | 20.53 | 0.0991 | 0.1948 | 0.3713 | 0.0419 | 0.672 |
| 92 | 20.75 | 0.1136 | 0.2407 | 0.4828 | 0.0000 | 0.661 |
| 93 | 24.86 | 0.1780 | 0.3068 | 0.5721 | 0.0000 | 0.519 |
| 94 | 27.02 | 0.0732 | 0.1826 | 0.3624 | 0.0615 | 0.652 |
| 95 | 28.88 | 0.3663 | 0.9843 | 1.9461 | 0.0000 | 0.162 |
| 96 | 29.53 | 0.1572 | 0.4200 | 0.8396 | 0.0000 | 0.379 |
| 97 | 29.98 | 0.1371 | 0.3262 | 0.6361 | 0.0027 | 0.484 |
| 98 | 30.55 | 0.1138 | 0.2611 | 0.5081 | 0.0318 | 0.543 |
| 99 | 30.66 | 0.1021 | 0.2539 | 0.5082 | 0.0218 | 0.577 |
| 100 | 30.78 | 0.0731 | 0.1944 | 0.3877 | 0.1090 | 0.524 |
| 101 | 31.03 | 0.0618 | 0.1638 | 0.3285 | 0.0115 | 0.908 |
| 102 | 31.26 | 0.0792 | 0.2225 | 0.4528 | 0.1189 | 0.466 |
| 103 | 31.71 | 0.0316 | 0.0897 | 0.1814 | 0.0370 | 1.26 |
| 104 | 31.83 | 0.0779 | 0.2066 | 0.4123 | 0.0289 | 0.676 |
| 105 | 32.13 | 0.0642 | 0.1496 | 0.2927 | 0.0001 | 1.06 |
| 106 | 32.38 | 0.0680 | 0.1936 | 0.3943 | 0.0000 | 0.822 |
| 107 | 32.84 | 0.1032 | 0.3031 | 0.6114 | 0.0000 | 0.525 |
| 108 | 33.04 | 0.1177 | 0.3088 | 0.6083 | 0.0236 | 0.479 |
| 109 | 33.24 | 0.1159 | 0.3137 | 0.6224 | 0.0230 | 0.473 |
| 110 | 34.13 | 0.1689 | 0.4505 | 0.8896 | 0.0047 | 0.350 |
| 111 | 34.42 | 0.1456 | 0.3822 | 0.7484 | 0.0279 | 0.388 |
| 112 | 35.08 | 0.1045 | 0.2659 | 0.5175 | 0.0571 | 0.493 |
| 113 | 35.42 | 0.1269 | 0.2787 | 0.5244 | 0.0153 | 0.541 |
| 114 | 35.99 | 0.1981 | 0.4463 | 0.8429 | 0.0250 | 0.338 |
| 115 | 36.94 | 0.1400 | 0.2935 | 0.5484 | 0.0133 | 0.519 |
| 116 | 38.21 | 0.3020 | 0.7040 | 1.3355 | 0.0319 | 0.216 |
| 117 | 38.62 | 0.1023 | 0.1629 | 0.2762 | 0.2424 | 0.393 |
| 118 | 39.87 | 0.1095 | 0.2144 | 0.3887 | 0.1149 | 0.483 |
| 119 | 40.04 | 0.1184 | 0.2146 | 0.3798 | 0.0060 | 0.721 |
| 120 | 40.35 | 0.1468 | 0.3244 | 0.6063 | 0.0000 | 0.491 |

Over the whole mesh at 300 K, with the branches numbered by frequency and the means weighted by heat capacity:

| Branch | Mean THz | Heat capacity (kJ/(m³ K)) | Mean speed (km/s) | Mean width (THz) | Particle conductivity (mW/(m K)) |
| --- | --- | --- | --- | --- | --- |
| 1 | 0.83 | 16.8 | 2.653 | overdamped | 1.6 |
| 2 | 1.01 | 23.3 | 1.289 | overdamped | 3.1 |
| 3 | 1.16 | 23.7 | 1.076 | overdamped | 1.4 |
| 4 | 1.35 | 23.7 | 1.096 | overdamped | 0.7 |
| 5 | 1.52 | 23.9 | 0.885 | overdamped | 0.4 |
| 6 | 1.68 | 23.8 | 0.820 | overdamped | 0.3 |
| 7 | 1.82 | 23.8 | 0.797 | overdamped | 0.4 |
| 8 | 1.97 | 23.8 | 0.616 | overdamped | 0.3 |
| 9 | 2.10 | 23.8 | 0.637 | overdamped | 0.3 |
| 10 | 2.24 | 23.7 | 0.601 | 2.2293 | 0.4 |
| 11 | 2.36 | 23.7 | 0.624 | 2.0217 | 0.5 |
| 12 | 2.49 | 23.7 | 0.600 | 1.6352 | 0.5 |
| 13 | 2.62 | 23.6 | 0.593 | overdamped | 0.2 |
| 14 | 2.77 | 23.6 | 0.503 | overdamped | 0.1 |
| 15 | 2.90 | 23.6 | 0.454 | 1.2657 | 0.4 |
| 16 | 3.04 | 23.5 | 0.469 | 0.8029 | 0.6 |
| 17 | 3.18 | 23.5 | 0.436 | 0.8993 | 0.5 |
| 18 | 3.32 | 23.4 | 0.352 | 0.9297 | 0.3 |
| 19 | 3.47 | 23.4 | 0.360 | 1.3069 | 0.3 |
| 20 | 3.62 | 23.3 | 0.433 | 1.6874 | 0.4 |
| 21 | 3.76 | 23.3 | 0.450 | 1.0180 | 0.7 |
| 22 | 3.91 | 23.2 | 0.439 | 0.5406 | 0.7 |
| 23 | 4.05 | 23.2 | 0.505 | 0.6073 | 0.8 |
| 24 | 4.18 | 23.1 | 0.411 | 0.5520 | 0.6 |
| 25 | 4.31 | 23.1 | 0.409 | 0.4367 | 0.7 |
| 26 | 4.49 | 23.0 | 0.454 | 0.4047 | 0.8 |
| 27 | 4.59 | 22.9 | 0.306 | 0.4321 | 0.4 |
| 28 | 4.75 | 22.9 | 0.319 | 0.3487 | 0.6 |
| 29 | 4.85 | 22.8 | 0.362 | 0.2685 | 0.9 |
| 30 | 4.97 | 22.8 | 0.326 | 0.2739 | 0.6 |
| 31 | 5.06 | 22.7 | 0.334 | 0.2950 | 0.5 |
| 32 | 5.19 | 22.7 | 0.508 | 0.2713 | 1.4 |
| 33 | 5.35 | 22.6 | 0.382 | 0.2397 | 0.9 |
| 34 | 5.51 | 22.5 | 0.356 | 0.2542 | 0.8 |
| 35 | 5.65 | 22.4 | 0.455 | 0.3038 | 1.0 |
| 36 | 5.78 | 22.3 | 0.260 | 0.4533 | 0.2 |
| 37 | 5.92 | 22.3 | 0.313 | 0.3919 | 0.4 |
| 38 | 6.04 | 22.2 | 0.384 | 0.4777 | 0.5 |
| 39 | 6.19 | 22.1 | 0.276 | 0.3829 | 0.3 |
| 40 | 6.46 | 22.0 | 0.310 | 0.3016 | 0.4 |
| 41 | 6.65 | 21.8 | 0.316 | 0.3805 | 0.4 |
| 42 | 6.80 | 21.8 | 0.251 | 0.2917 | 0.3 |
| 43 | 6.98 | 21.6 | 0.436 | 0.2821 | 1.0 |
| 44 | 7.25 | 21.5 | 0.404 | 0.2912 | 0.8 |
| 45 | 7.41 | 21.4 | 0.295 | 0.2673 | 0.4 |
| 46 | 7.53 | 21.3 | 0.364 | 0.3155 | 0.6 |
| 47 | 7.72 | 21.2 | 0.405 | 0.2792 | 0.8 |
| 48 | 7.94 | 21.0 | 0.398 | 0.2857 | 0.8 |
| 49 | 8.21 | 20.8 | 0.395 | 0.2687 | 0.8 |
| 50 | 8.55 | 20.6 | 0.554 | 0.2961 | 1.3 |
| 51 | 8.87 | 20.3 | 0.436 | 0.3120 | 1.0 |
| 52 | 9.02 | 20.2 | 0.377 | 0.2812 | 0.7 |
| 53 | 9.18 | 20.1 | 0.295 | 0.2571 | 0.4 |
| 54 | 9.31 | 20.0 | 0.369 | 0.2574 | 0.8 |
| 55 | 9.48 | 19.9 | 0.460 | 0.2892 | 1.0 |
| 56 | 9.70 | 19.7 | 0.452 | 0.2488 | 1.1 |
| 57 | 10.10 | 19.4 | 1.206 | 0.2433 | 10.9 |
| 58 | 10.50 | 19.1 | 0.699 | 0.2983 | 3.9 |
| 59 | 11.21 | 18.5 | 0.718 | 0.3793 | 2.0 |
| 60 | 12.04 | 17.8 | 1.064 | 0.2955 | 7.0 |
| 61 | 12.86 | 17.0 | 0.253 | 0.1167 | 0.8 |
| 62 | 13.02 | 16.9 | 0.215 | 0.1509 | 0.3 |
| 63 | 13.13 | 16.8 | 0.163 | 0.1781 | 0.2 |
| 64 | 13.26 | 16.7 | 0.094 | 0.1958 | 0.1 |
| 65 | 13.64 | 16.4 | 0.296 | 0.1941 | 0.8 |
| 66 | 13.78 | 16.2 | 0.148 | 0.1796 | 0.2 |
| 67 | 14.39 | 15.7 | 0.150 | 0.1880 | 0.1 |
| 68 | 14.55 | 15.6 | 0.169 | 0.1951 | 0.1 |
| 69 | 14.71 | 15.4 | 0.187 | 0.2222 | 0.2 |
| 70 | 14.81 | 15.3 | 0.274 | 0.2279 | 0.3 |
| 71 | 14.96 | 15.2 | 0.186 | 0.2268 | 0.1 |
| 72 | 15.11 | 15.1 | 0.167 | 0.2609 | 0.1 |
| 73 | 15.76 | 14.5 | 0.058 | 0.3192 | 0.0 |
| 74 | 16.06 | 14.2 | 0.134 | 0.1419 | 0.1 |
| 75 | 17.69 | 12.8 | 0.101 | 0.2293 | 0.0 |
| 76 | 17.75 | 12.7 | 0.073 | 0.1881 | 0.0 |
| 77 | 17.83 | 12.7 | 0.144 | 0.1348 | 0.1 |
| 78 | 18.17 | 12.4 | 0.148 | 0.2692 | 0.1 |
| 79 | 18.33 | 12.3 | 0.094 | 0.1667 | 0.0 |
| 80 | 18.41 | 12.2 | 0.169 | 0.1831 | 0.1 |
| 81 | 18.60 | 12.0 | 0.091 | 0.2099 | 0.0 |
| 82 | 18.75 | 11.9 | 0.082 | 0.2393 | 0.0 |
| 83 | 19.06 | 11.6 | 0.137 | 0.2089 | 0.1 |
| 84 | 19.17 | 11.6 | 0.166 | 0.2194 | 0.1 |
| 85 | 19.38 | 11.4 | 0.146 | 0.2145 | 0.1 |
| 86 | 19.50 | 11.3 | 0.211 | 0.2330 | 0.2 |
| 87 | 19.73 | 11.1 | 0.159 | 0.2464 | 0.1 |
| 88 | 19.96 | 10.9 | 0.147 | 0.2981 | 0.0 |
| 89 | 20.11 | 10.8 | 0.180 | 0.3060 | 0.1 |
| 90 | 20.36 | 10.6 | 0.219 | 0.2522 | 0.1 |
| 91 | 20.49 | 10.5 | 0.171 | 0.2661 | 0.1 |
| 92 | 20.82 | 10.2 | 0.149 | 0.3229 | 0.0 |
| 93 | 25.04 | 7.3 | 0.353 | 0.3576 | 0.2 |
| 94 | 26.93 | 6.2 | 0.452 | 0.3078 | 0.3 |
| 95 | 29.19 | 5.0 | 0.490 | 0.7164 | 0.1 |
| 96 | 29.84 | 4.7 | 0.462 | 0.4800 | 0.2 |
| 97 | 30.18 | 4.5 | 0.422 | 0.3977 | 0.1 |
| 98 | 30.55 | 4.4 | 0.265 | 0.3070 | 0.1 |
| 99 | 30.78 | 4.3 | 0.161 | 0.3000 | 0.0 |
| 100 | 31.15 | 4.1 | 0.360 | 0.2250 | 0.2 |
| 101 | 31.26 | 4.1 | 0.400 | 0.2555 | 0.2 |
| 102 | 31.36 | 4.1 | 0.323 | 0.2954 | 0.1 |
| 103 | 31.66 | 3.9 | 0.178 | 0.2921 | 0.1 |
| 104 | 31.85 | 3.9 | 0.351 | 0.2280 | 0.2 |
| 105 | 32.20 | 3.7 | 0.309 | 0.2354 | 0.2 |
| 106 | 32.55 | 3.6 | 0.273 | 0.3615 | 0.1 |
| 107 | 33.12 | 3.4 | 0.388 | 0.4196 | 0.1 |
| 108 | 33.42 | 3.3 | 0.543 | 0.5476 | 0.3 |
| 109 | 33.93 | 3.1 | 1.023 | 0.3642 | 0.6 |
| 110 | 34.34 | 3.0 | 0.382 | 0.4951 | 0.1 |
| 111 | 34.95 | 2.8 | 1.000 | 0.3531 | 0.9 |
| 112 | 35.19 | 2.7 | 0.665 | 0.3975 | 0.3 |
| 113 | 35.55 | 2.6 | 0.896 | 0.3643 | 0.6 |
| 114 | 36.08 | 2.5 | 0.913 | 0.3881 | 0.3 |
| 115 | 36.91 | 2.3 | 1.378 | 0.3610 | 0.9 |
| 116 | 37.95 | 2.1 | 0.623 | 0.9788 | 0.1 |
| 117 | 38.86 | 1.9 | 1.161 | 0.2955 | 0.9 |
| 118 | 39.58 | 1.7 | 0.781 | 0.3087 | 0.2 |
| 119 | 40.09 | 1.6 | 0.308 | 1.0693 | 0.0 |
| 120 | 40.57 | 1.5 | 0.568 | 0.5500 | 0.2 |

The heat capacity comes to 1.86 MJ/(m³ K), and the last column to 0.0743 W/(m K). The mean mode moves at 0.45 km/s. Weighted by the particle conductivity, the median speed is 0.98 km/s, the median lifetime 0.55 ps and the median mean free path 0.45 nm.

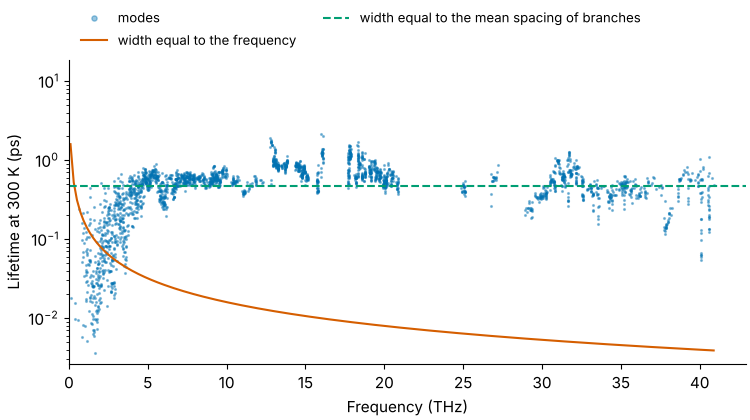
The lifetimes at 300 K of 2,500 modes of F3, picked at random from the mesh's distinct wave vectors. Modes below the dashed line overlap their neighbours, as do some above it where branches crowd. Below the solid line a mode would hardly oscillate, and 189 of those drawn lie there.

#### The conductivity

Conductivities are in W/(m K). x, y and z are the Cartesian axes in which the conventional cell's unit vectors are a = (1.000, 0.012, 0.002), b = (−0.185, 0.983, 0.006), c = (−0.157, −0.275, 0.949).

| T (K) | xx | yy | zz | yz | xz | xy | Mean as particles | Mean between branches | Mean in total | Width ÷ frequency, capped at 100%, mean by heat capacity |
| --- | --- | --- | --- | --- | --- | --- | --- | --- | --- | --- |
| 50 | 0.415 | 0.241 | 0.245 | −0.015 | −0.021 | −0.040 | 0.084 | 0.216 | 0.300 | 27.5% |
| 100 | 0.735 | 0.400 | 0.402 | −0.017 | −0.046 | −0.094 | 0.090 | 0.422 | 0.512 | 23.9% |
| 150 | 0.998 | 0.526 | 0.508 | −0.016 | −0.071 | −0.146 | 0.091 | 0.586 | 0.677 | 22.6% |
| 200 | 1.206 | 0.634 | 0.592 | −0.012 | −0.094 | −0.196 | 0.085 | 0.726 | 0.811 | 21.7% |
| 300 | 1.547 | 0.822 | 0.732 | −0.005 | −0.135 | −0.284 | 0.074 | 0.959 | 1.034 | 21.0% |
| 400 | 1.824 | 0.983 | 0.849 | 0.001 | −0.168 | −0.358 | 0.068 | 1.151 | 1.219 | 20.9% |
| 500 | 2.047 | 1.119 | 0.948 | 0.005 | −0.195 | −0.418 | 0.062 | 1.309 | 1.371 | 21.2% |
| 600 | 2.225 | 1.232 | 1.032 | 0.007 | −0.216 | −0.466 | 0.058 | 1.439 | 1.496 | 21.7% |
| 750 | 2.424 | 1.369 | 1.136 | 0.008 | −0.239 | −0.518 | 0.051 | 1.592 | 1.643 | 22.7% |
| 900 | 2.562 | 1.476 | 1.219 | 0.006 | −0.254 | −0.552 | 0.045 | 1.707 | 1.752 | 23.8% |

At 300 K the principal values are 0.670, 0.768 and 1.66, and the terms between branches give 93% of the mean. From 300 to 600 K the mean goes as T to the power 0.53, where particles with a classical heat capacity would give −1. The value at 50 K hangs on few modes, and is the least sure.

With the heat capacity C, the mean conductivity gives the diffusivity κ/C, which sets how fast a change of temperature spreads, and the effusivity √(κC), which sets how much heat a surface takes up.

| T (K) | κ (W/(m K)) | C (MJ/(m³ K)) | Diffusivity (mm²/s) | Effusivity (W √s/(m² K)) |
| --- | --- | --- | --- | --- |
| 100 | 0.512 | 0.883 | 0.580 | 670 |
| 300 | 1.03 | 1.86 | 0.557 | 1380 |
| 600 | 1.50 | 2.44 | 0.612 | 1910 |

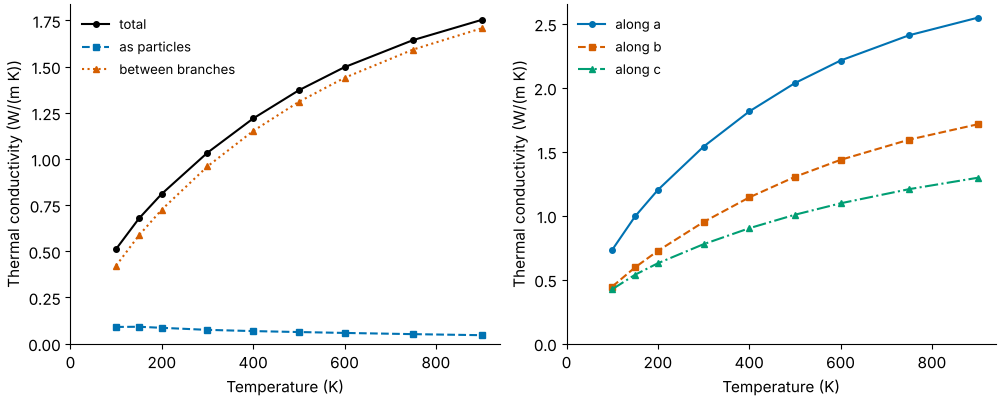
The lattice's thermal conductivity of F3, from the first run (on a mesh, with Lorentzian lines), as the mean over directions with its two parts (left), and in total along the conventional cell's axes (right).

#### Which phonons carry it

| Frequency (THz) | Particle conductivity at 300 K (mW/(m K)) |
| --- | --- |
| 0.00 to 2.04 | 8.2 |
| 2.04 to 4.09 | 6.3 |
| 4.09 to 6.13 | 10.5 |
| 6.13 to 8.18 | 5.9 |
| 8.18 to 10.22 | 15.0 |
| 10.22 to 12.27 | 11.1 |
| 12.27 to 14.31 | 7.0 |
| 14.31 to 16.36 | 1.1 |
| 16.36 to 18.40 | 0.4 |
| 18.40 to 20.45 | 0.9 |
| 20.45 to 22.49 | 0.1 |
| 22.49 to 24.53 | 0.0 |
| 24.53 to 26.58 | 0.2 |
| 26.58 to 28.62 | 0.3 |
| 28.62 to 30.67 | 0.5 |
| 30.67 to 32.71 | 1.0 |
| 32.71 to 34.76 | 1.3 |
| 34.76 to 36.80 | 2.2 |
| 36.80 to 38.85 | 1.0 |
| 38.85 to 40.89 | 1.1 |

| Mean free path up to (nm) | Share of the particle conductivity |
| --- | --- |
| 0.030 | 0.8% |
| 0.060 | 2.5% |
| 0.12 | 7.8% |
| 0.24 | 24.8% |
| 0.48 | 52.3% |
| 0.96 | 68.7% |
| 1.9 | 95.1% |

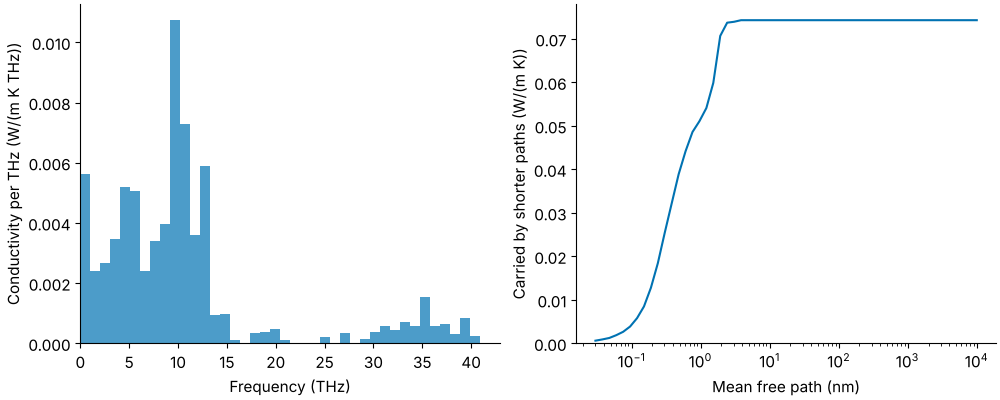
Which phonons of F3 carry the particle part of the conductivity at 300 K, by frequency (left) and accumulated over mean free path (right). Half of it comes from under 9.7 THz, and half from paths shorter than 0.45 nm.

Walls a distance L apart add a rate of about v/L to each mode. This is the mean conductivity with them, taking the terms between branches as unchanged, beside that of an isotopically pure crystal.

| T (K) | Large crystal | L = 10 nm | L = 30 nm | L = 100 nm | L = 1,000 nm | No isotopes |
| --- | --- | --- | --- | --- | --- | --- |
| 100 | 0.512 | 0.502 | 0.508 | 0.511 | 0.512 | 0.514 |
| 300 | 1.03 | 1.03 | 1.03 | 1.03 | 1.03 | 1.04 |
| 600 | 1.50 | 1.49 | 1.50 | 1.50 | 1.50 | 1.50 |

#### Convergence

At 300 K, as means over directions in W/(m K):

| Run | Wave vectors | Range of the constants (Å) | As particles | Between branches | Total |
| --- | --- | --- | --- | --- | --- |
| Main | 108 | 5.45 | 0.074 | 0.959 | 1.034 |
| Coarser mesh | 54 | 5.45 | 0.112 | 0.388 | 0.500 |
| Coarser mesh and shorter range | 54 | 4.47 | 0.147 | 0.357 | 0.504 |

The runs' differences give an error bar on the mean at 300 K. Where the finer mesh gives more, what a mesh misses is taken to go as its spacing.

| Source | Arithmetic | Change (W/(m K)) |
| --- | --- | --- |
| Mesh, carried on to an endless one | (1.034 − 0.500)/(∛(108/54) − 1) | 2.054 |
| Range of the constants | 0.504 − 0.500 | 0.004 |

The root of the sum of their squares is 2.054 W/(m K).

A finite mesh misses the longest sound waves, and relaxation times treat collisions that keep the crystal momentum as if they resisted the flow. Both tend to make the value too low, and leaving out four-phonon scattering and defects makes it too high.

### The polymorph's values

At 300 K the mean is 1.0 ± 2.1 W/(m K). That bar is the mean's alone, and covers the mesh and the range of the third-order constants, but those constants weren't tested against DFT for F3. It doesn't cover the harmonic supercell's size, four-phonon scattering, the shift of frequencies with temperature or defects, which may matter more.

At 300 K F3 conducts 1.54, 0.950 and 0.777 W/(m K) along its conventional axes a, b and c. Half of its particle part comes from mean free paths under 0.45 nm, and grains of 30 nm would bring the mean down to 1.03 W/(m K).



These values are the first run's, whose Lorentzian lines overstate the terms between branches. Those of the later run, with no mesh and with damped oscillators, replace them.

## Inelastic neutron scattering of polymorph F3

The phonons here are calculated in the learned interatomic potential that was used for the structure search.

A neutron that creates a phonon loses that phonon's energy, so the scattering at each momentum transfer Q maps the spectrum. For one mode of angular frequency ω and eigenvector e, the strength is |Σ b·exp(−Q·U·Q/2)·(Q·e)/√m|²·(n + 1)·ħ/(2ω). Σ runs over the primitive cell's N atoms, b is the natural element's coherent scattering length in pymatgen's table, U the atom's mean square displacement, m its mass and n the mode's occupation. The dynamical matrix is taken at Q with the atoms' positions in its phases, so e already holds the phase factor through which the atoms interfere. S(Q, E) is the sum of the strengths in an energy bin, averaged over the directions of Q, and divided by N and by the bin's width. Modes under 0.1 THz are left out.

Polymorph F3's values are those of ordering F3-1 (P1, 40 atoms) alone. It stands for 100% of the weight at 300 K, which is its own and that of any other orderings that weren't calculated and are assigned to it. It is periodic, so disorder among the sites isn't included.

### Polymorph F3

The phonons are the learned potential's, from a supercell of 2840 atoms. In each of 40 shells of Q, 0.25 1/Å thick, 100 vectors were drawn at random. The table gives S(Q, E) in thousandths of fm² per meV and atom, averaged over ranges of Q in 1/Å. Empty rows are skipped. Below the optical modes the scattering comes from few of the vectors, and is the least sure. Warming fills the low modes, but its thermal factor also weakens every one-phonon line, so the warm spectrum can lie under the cold one at high energies.

| Energy (meV) | 20 K, Q 0 to 2 | 20 K, Q 2 to 4 | 20 K, Q 4 to 6 | 20 K, Q 6 to 8 | 20 K, Q 8 to 10 | 300 K, Q 2 to 10 |
| --- | --- | --- | --- | --- | --- | --- |
| 0.0 to 2.6 | 2.8 | 24.7 | 50.0 | 110.2 | 138.2 | 310.0 |
| 2.6 to 5.2 | 4.5 | 41.2 | 112.7 | 149.6 | 216.3 | 294.5 |
| 5.2 to 7.8 | 4.6 | 41.4 | 110.4 | 161.4 | 245.6 | 225.6 |
| 7.8 to 10.3 | 3.9 | 33.6 | 88.4 | 133.8 | 200.3 | 161.3 |
| 10.3 to 12.9 | 2.9 | 28.1 | 71.9 | 115.9 | 172.1 | 113.5 |
| 12.9 to 15.5 | 2.7 | 28.2 | 70.7 | 116.0 | 165.3 | 97.8 |
| 15.5 to 18.1 | 2.5 | 26.0 | 66.1 | 103.1 | 157.8 | 82.7 |
| 18.1 to 20.7 | 2.8 | 25.3 | 64.1 | 105.7 | 159.2 | 77.6 |
| 20.7 to 23.3 | 2.3 | 21.1 | 49.6 | 82.7 | 125.7 | 58.4 |
| 23.3 to 25.9 | 2.1 | 18.5 | 44.3 | 70.4 | 104.9 | 43.8 |
| 25.9 to 28.5 | 1.4 | 12.0 | 27.1 | 45.6 | 70.5 | 29.1 |
| 28.5 to 31.0 | 1.3 | 11.4 | 28.7 | 44.8 | 70.9 | 28.4 |
| 31.0 to 33.6 | 1.0 | 9.5 | 23.5 | 38.1 | 59.8 | 23.1 |
| 33.6 to 36.2 | 0.6 | 5.3 | 13.8 | 23.3 | 35.4 | 13.3 |
| 36.2 to 38.8 | 1.3 | 9.4 | 24.3 | 42.1 | 60.4 | 22.5 |
| 38.8 to 41.4 | 0.7 | 5.4 | 13.6 | 22.0 | 34.7 | 12.6 |
| 41.4 to 44.0 | 0.4 | 2.4 | 6.5 | 11.0 | 15.9 | 5.8 |
| 44.0 to 46.6 | 0.2 | 1.3 | 3.7 | 6.3 | 9.3 | 3.3 |
| 46.6 to 49.2 | 0.2 | 1.3 | 3.2 | 5.7 | 7.6 | 2.9 |
| 49.2 to 51.7 | 0.1 | 0.4 | 0.9 | 1.5 | 2.7 | 0.9 |
| 51.7 to 54.3 | 0.9 | 5.4 | 15.2 | 26.4 | 35.9 | 11.4 |
| 54.3 to 56.9 | 1.1 | 6.2 | 16.2 | 28.7 | 41.9 | 12.4 |
| 56.9 to 59.5 | 0.3 | 1.9 | 4.8 | 8.3 | 12.4 | 3.8 |
| 59.5 to 62.1 | 1.5 | 7.9 | 22.6 | 40.6 | 55.3 | 17.6 |
| 62.1 to 64.7 | 0.4 | 1.9 | 4.9 | 8.5 | 11.6 | 3.9 |
| 64.7 to 67.3 | 0.7 | 2.9 | 7.4 | 11.9 | 15.6 | 4.2 |
| 72.4 to 75.0 | 0.8 | 3.4 | 12.1 | 19.3 | 28.8 | 8.4 |
| 75.0 to 77.6 | 1.1 | 4.5 | 15.6 | 25.8 | 38.6 | 10.7 |
| 77.6 to 80.2 | 0.5 | 2.6 | 9.1 | 14.2 | 21.1 | 6.2 |
| 80.2 to 82.8 | 0.8 | 3.3 | 11.3 | 18.9 | 28.2 | 8.3 |
| 82.8 to 85.4 | 0.6 | 2.6 | 9.2 | 15.0 | 22.2 | 6.7 |
| 85.4 to 88.0 | 0.2 | 0.9 | 2.8 | 4.6 | 6.7 | 2.0 |
| 100.9 to 103.5 | 0.0 | 0.3 | 0.9 | 1.6 | 2.4 | 0.8 |
| 103.5 to 106.1 | 0.1 | 0.7 | 1.8 | 3.1 | 5.0 | 1.6 |
| 108.7 to 111.3 | 0.0 | 0.5 | 1.1 | 2.1 | 3.1 | 1.0 |
| 111.3 to 113.8 | 0.1 | 0.4 | 1.3 | 2.1 | 2.9 | 1.0 |
| 119.0 to 121.6 | 0.1 | 0.8 | 1.6 | 3.8 | 4.9 | 1.6 |
| 121.6 to 124.2 | 0.1 | 0.9 | 1.9 | 3.9 | 4.9 | 1.7 |
| 124.2 to 126.8 | 0.3 | 1.6 | 3.6 | 8.0 | 10.0 | 3.3 |
| 126.8 to 129.4 | 0.6 | 2.0 | 5.2 | 10.6 | 14.5 | 4.3 |
| 129.4 to 132.0 | 0.6 | 2.7 | 6.2 | 12.6 | 16.6 | 5.3 |
| 132.0 to 134.5 | 0.3 | 1.0 | 2.8 | 5.9 | 7.5 | 2.3 |
| 134.5 to 137.1 | 0.2 | 1.1 | 2.2 | 4.9 | 6.2 | 1.9 |
| 137.1 to 139.7 | 0.1 | 1.3 | 2.2 | 4.9 | 6.2 | 1.9 |
| 139.7 to 142.3 | 0.1 | 1.0 | 1.8 | 4.0 | 5.2 | 1.6 |
| 142.3 to 144.9 | 0.1 | 0.6 | 0.9 | 2.3 | 2.8 | 0.9 |
| 144.9 to 147.5 | 0.2 | 1.6 | 2.8 | 5.8 | 6.9 | 1.7 |
| 147.5 to 150.1 | 0.1 | 1.0 | 1.6 | 3.6 | 4.5 | 1.5 |
| 150.1 to 152.7 | 0.1 | 0.5 | 0.7 | 1.6 | 2.1 | 0.7 |
| 152.7 to 155.2 | 0.0 | 0.3 | 0.4 | 1.0 | 1.3 | 0.4 |
| 155.2 to 157.8 | 0.1 | 0.6 | 1.0 | 2.4 | 2.9 | 0.9 |
| 157.8 to 160.4 | 0.0 | 0.5 | 0.7 | 1.6 | 2.2 | 0.6 |
| 160.4 to 163.0 | 0.0 | 0.5 | 0.8 | 2.0 | 2.3 | 0.7 |
| 163.0 to 165.6 | 0.0 | 0.4 | 0.7 | 1.6 | 1.9 | 0.5 |
| 165.6 to 168.2 | 0.1 | 1.3 | 1.7 | 3.7 | 4.5 | 1.1 |
| 168.2 to 170.8 | 0.0 | 0.0 | 0.1 | 0.3 | 0.2 | 0.1 |

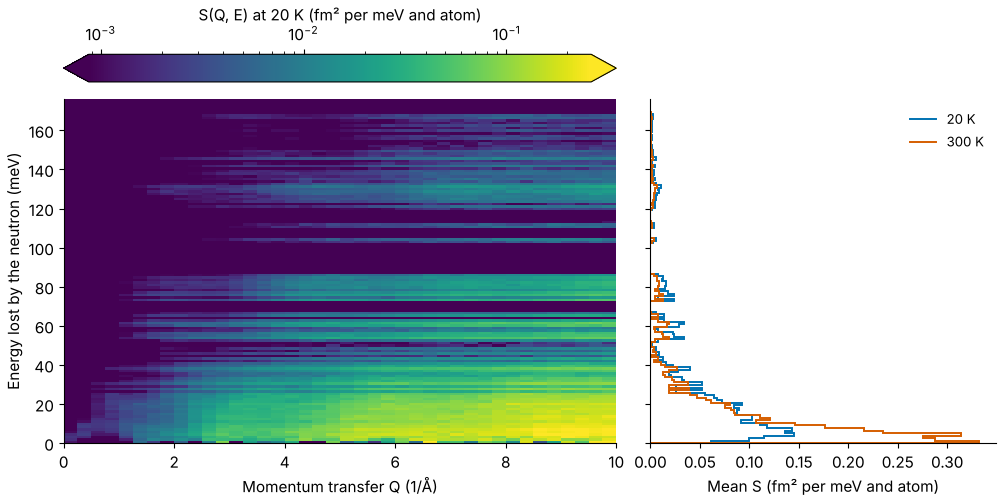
The coherent one-phonon scattering by a powder of F3 at 20 K (left, on a logarithmic scale), and its mean over Q from 2 to 10 1/Å at two temperatures (right). The speckle comes from sampling 100 vectors in each shell of Q.

These are the peaks of the mean spectrum at 20 K. A peak is a bin, 1.29 meV wide, that stands over three combined standard errors above the dip between it and any higher one. The search starts after the first bin that lies wholly above 0.1 THz, and at most the ten highest are listed.

| Energy (meV) | THz | S (fm² per meV and atom) | Standard error of S over ten batches of directions |
| --- | --- | --- | --- |
| 4.5 | 1.09 | 0.1454 | ±0.0024 |
| 13.6 | 3.28 | 0.1026 | ±0.0015 |
| 20.1 | 4.85 | 0.0923 | ±0.0005 |
| 27.8 | 6.73 | 0.0521 | ±0.0008 |
| 30.4 | 7.35 | 0.0521 | ±0.0006 |
| 38.2 | 9.23 | 0.0403 | ±0.0004 |
| 53.7 | 12.98 | 0.0341 | ±0.0006 |
| 61.5 | 14.86 | 0.0344 | ±0.0004 |
| 73.1 | 17.67 | 0.0240 | ±0.0003 |
| 75.7 | 18.30 | 0.0240 | ±0.0002 |

### Limits

As a test, six supercells were drawn from the harmonic phonons' own distribution of displacements, with zero-point motion. This is the rms force that the harmonic constants miss in them, as a share of the whole, at the first of 100, 300 and 600 K where it passes 40%. The test's supercell is smaller than the phonons', and has harmonic constants of its own. A large share need not shift an element's mean frequency much.

| T (K) | All atoms of F3 | O | S | Ti | Sn |
| --- | --- | --- | --- | --- | --- |
| 300 | 47% | 52% | 42% | 23% | 30% |



Further known sources of error: the cell's limited size.

## Powder patterns and thermal motion of polymorph F3

DFT here is VASP in r²SCAN+rVV10.

The phonons here are calculated in the learned interatomic potential that was used for the structure search.

A powder pattern is how a laboratory would recognise the phase. The lines' places follow from the cell by Bragg's law, λ = 2d sin θ, and their strengths from the structure factor F = Σ f·exp(−2π² g·U·g)·exp(2πi g·r), summed over the atoms. Here g is the reciprocal vector of length 1/d, r an atom's place, U its tensor of mean square displacements, and f its scattering strength. For X-rays f starts at the atomic number and falls with sin θ/λ, and for neutrons it's a fixed length, which doesn't grow with the atomic number. Both come from standard tables for neutral, natural atoms. The wavelength is set to λ = 1.5406 Å (copper Kα₁) throughout.

Polymorph F3's values are those of ordering F3-1 (P1, 40 atoms) alone. It stands for 100% of the weight at 300 K, which is its own and that of any other orderings that weren't calculated and are assigned to it. It is periodic, so disorder among the sites isn't included.

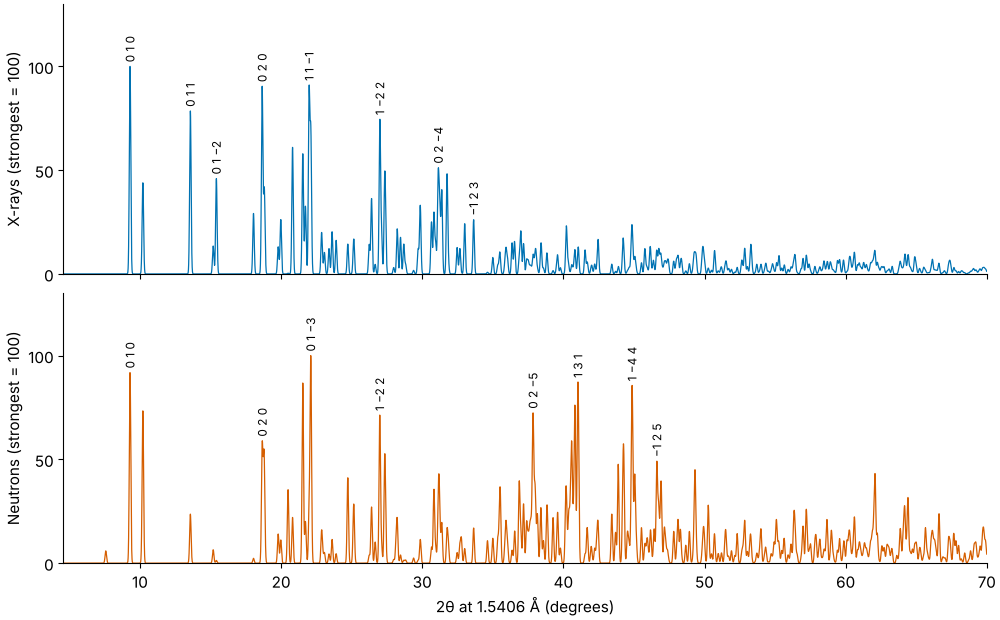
The calculated powder pattern of F3, for X-rays (top) and neutrons (bottom). Lines are given a full width of 0.12°, and some strong peaks are labelled, in the conventional cell of F3, by the reflection that adds the most at their top.

### Polymorph F3

DFT's static cell, in P1, has a = 4.930, b = 10.103 and c = 12.298 Å, with α = 104.1°, β = 98.9° and γ = 101.3°. No thermal expansion could be calculated for it, so that cell is used, and a warm sample's lines would shift.

#### Thermal motion

An atom of mass m has U = Σ E·e·e*/(m·ω²), averaged over the mesh's wave vectors and summed over the branches, where E is a mode's energy with its zero-point part and e the atom's part of its eigenvector. These come from the learned potential's harmonic phonons, on a mesh of 12×6×6. A finite mesh misses a little of the longest waves' motion. At 300 K the distinct sites have the following, in Å², with B = 8π²U for the mean.

| Element and Wyckoff letter | x | y | z | Least U | Middle | Greatest | Mean U | B |
| --- | --- | --- | --- | --- | --- | --- | --- | --- |
| O a | 0.3934 | 0.2593 | 0.9464 | 0.0096 | 0.0191 | 0.0237 | 0.0174 | 1.38 |
| O a | 0.2626 | 0.6586 | 0.5835 | 0.0085 | 0.0153 | 0.0260 | 0.0166 | 1.31 |
| O a | 0.8560 | 0.9439 | 0.4105 | 0.0094 | 0.0249 | 0.0412 | 0.0252 | 1.99 |
| O a | 0.4257 | 0.7930 | 0.4280 | 0.0094 | 0.0158 | 0.0189 | 0.0147 | 1.16 |
| O a | 0.6246 | 0.8144 | 0.7447 | 0.0120 | 0.0222 | 0.0297 | 0.0213 | 1.68 |
| O a | 0.8929 | 0.1725 | 0.8741 | 0.0118 | 0.0200 | 0.0230 | 0.0183 | 1.44 |
| O a | 0.6226 | 0.5585 | 0.0507 | 0.0091 | 0.0167 | 0.0226 | 0.0161 | 1.27 |
| O a | 0.4001 | 0.2501 | 0.3206 | 0.0119 | 0.0213 | 0.0362 | 0.0231 | 1.83 |
| O a | 0.3218 | 0.1736 | 0.5466 | 0.0125 | 0.0215 | 0.0327 | 0.0223 | 1.76 |
| O a | 0.3558 | 0.0759 | 0.7086 | 0.0124 | 0.0181 | 0.0283 | 0.0196 | 1.55 |
| O a | 0.8279 | 0.4345 | 0.3903 | 0.0084 | 0.0128 | 0.0180 | 0.0131 | 1.03 |
| O a | 0.7222 | 0.7898 | 0.0177 | 0.0108 | 0.0223 | 0.0287 | 0.0206 | 1.62 |
| O a | 0.6342 | 0.5708 | 0.6694 | 0.0099 | 0.0147 | 0.0246 | 0.0164 | 1.29 |
| O a | 0.8506 | 0.7162 | 0.4362 | 0.0091 | 0.0173 | 0.0263 | 0.0176 | 1.39 |
| O a | 0.1448 | 0.3860 | 0.8402 | 0.0102 | 0.0166 | 0.0230 | 0.0166 | 1.31 |
| O a | 0.2652 | 0.6325 | 0.7713 | 0.0103 | 0.0131 | 0.0197 | 0.0144 | 1.13 |
| O a | 0.0683 | 0.3855 | 0.0292 | 0.0108 | 0.0134 | 0.0212 | 0.0151 | 1.19 |
| O a | 0.6196 | 0.7419 | 0.2558 | 0.0108 | 0.0128 | 0.0251 | 0.0162 | 1.28 |
| O a | 0.4984 | 0.4279 | 0.2217 | 0.0097 | 0.0135 | 0.0259 | 0.0164 | 1.29 |
| O a | 0.7527 | 0.1216 | 0.6174 | 0.0127 | 0.0179 | 0.0231 | 0.0179 | 1.41 |
| O a | 0.1086 | 0.6945 | 0.0809 | 0.0093 | 0.0141 | 0.0259 | 0.0164 | 1.30 |
| O a | 0.3915 | 0.4876 | 0.4133 | 0.0090 | 0.0131 | 0.0273 | 0.0165 | 1.30 |
| O a | 0.8202 | 0.5867 | 0.8917 | 0.0083 | 0.0233 | 0.0295 | 0.0204 | 1.61 |
| O a | 0.5970 | 0.3150 | 0.7326 | 0.0126 | 0.0140 | 0.0205 | 0.0157 | 1.24 |
| O a | 0.9850 | 0.3911 | 0.6128 | 0.0090 | 0.0153 | 0.0243 | 0.0162 | 1.28 |
| O a | 0.0868 | 0.5772 | 0.2635 | 0.0089 | 0.0105 | 0.0203 | 0.0132 | 1.04 |
| O a | 0.2467 | 0.0179 | 0.0885 | 0.0301 | 0.0619 | 0.3184 | 0.1368 | 10.80 |
| O a | 0.8291 | 0.1136 | 0.0985 | 0.0540 | 0.0608 | 0.2522 | 0.1223 | 9.66 |
| S a | 0.6878 | 0.8034 | 0.3836 | 0.0086 | 0.0102 | 0.0130 | 0.0106 | 0.84 |
| S a | 0.1267 | 0.2996 | 0.9202 | 0.0093 | 0.0105 | 0.0129 | 0.0109 | 0.86 |
| S a | 0.4538 | 0.6729 | 0.6938 | 0.0086 | 0.0109 | 0.0115 | 0.0104 | 0.82 |
| S a | 0.5074 | 0.1701 | 0.6519 | 0.0118 | 0.0124 | 0.0144 | 0.0129 | 1.02 |
| S a | 0.8139 | 0.6620 | 0.0075 | 0.0084 | 0.0088 | 0.0133 | 0.0102 | 0.80 |
| S a | 0.5221 | 0.3954 | 0.3341 | 0.0083 | 0.0111 | 0.0135 | 0.0109 | 0.86 |
| S a | 0.0187 | 0.0392 | 0.1455 | 0.0237 | 0.0311 | 0.0573 | 0.0374 | 2.95 |
| Ti a | 0.9120 | 0.4759 | 0.7360 | 0.0082 | 0.0101 | 0.0124 | 0.0103 | 0.81 |
| Ti a | 0.1310 | 0.6098 | 0.4118 | 0.0073 | 0.0087 | 0.0161 | 0.0107 | 0.84 |
| Sn a | 0.3220 | 0.5659 | 0.1465 | 0.0079 | 0.0084 | 0.0128 | 0.0097 | 0.76 |
| Sn a | 0.9085 | 0.1995 | 0.4740 | 0.0113 | 0.0115 | 0.0226 | 0.0152 | 1.20 |
| Sn a | 0.4804 | 0.0411 | 0.8816 | 0.0134 | 0.0189 | 0.0207 | 0.0177 | 1.40 |

| T (K) | Mean U of O | Mean U of S | Mean U of Ti | Mean U of Sn |
| --- | --- | --- | --- | --- |
| 0 | 0.0046 | 0.0023 | 0.0018 | 0.0017 |
| 100 | 0.0099 | 0.0055 | 0.0040 | 0.0050 |
| 200 | 0.0176 | 0.0101 | 0.0072 | 0.0095 |
| 300 | 0.0256 | 0.0148 | 0.0105 | 0.0142 |
| 400 | 0.0337 | 0.0195 | 0.0138 | 0.0188 |
| 600 | 0.0501 | 0.0290 | 0.0206 | 0.0282 |
| 900 | 0.0748 | 0.0433 | 0.0307 | 0.0422 |

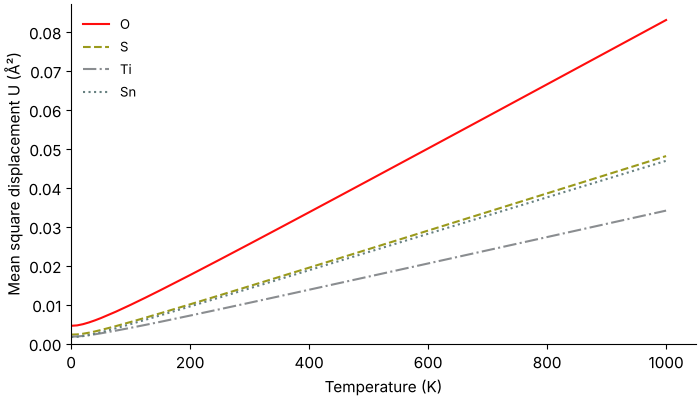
The harmonic mean square displacement along one direction in F3, averaged over directions and over each element's atoms. What remains at 0 K is zero-point motion.

#### The strongest X-ray line, worked through

For 0 1 0, d = 9.5042 Å, so 2θ = 9.30° and sin θ/λ = 0.0526 per Å. Each element's sum is over its atoms in the calculated cell of 40, and holds their phases and thermal factors.

| Element | f (electrons) | Sum, real part | Imaginary part |
| --- | --- | --- | --- |
| O | 7.78 | −4.810 | −0.005 |
| S | 15.43 | −0.314 | 0.001 |
| Ti | 21.09 | −1.755 | −0.484 |
| Sn | 48.83 | 0.361 | 0.801 |

Adding f times each sum gives |F| = 68.1 electrons. The line's strength is |F|² times the number of equivalent reflections, 2, times the Lorentz and polarisation factor (1 + cos²2θ)/(sin²θ·cos θ) = 301.5. Neutrons have the same form without the factor 1 + cos²2θ.

#### Lines

From 2θ = 3.1° to 70°, 459 distinct reflections reach 1% of the strongest for X-rays or for neutrons. These are the 150 strongest. Reflections that overlap are listed apart.

| h k l | d (Å) | 2θ (°) | Equivalents | X-ray F (electrons) | X-ray strength (strongest = 100) | Neutron F (fm) | Neutron strength (strongest = 100) |
| --- | --- | --- | --- | --- | --- | --- | --- |
| 0 1 0 | 9.5042 | 9.30 | 2 | 68.1 | 100.0 | 21.6 | 100.0 |
| 0 1 −1 | 8.6611 | 10.21 | 2 | 49.5 | 43.9 | 21.1 | 79.8 |
| 0 1 1 | 6.5193 | 13.57 | 2 | 88.4 | 78.5 | 15.9 | 25.7 |
| 0 0 2 | 5.8284 | 15.19 | 2 | 41.0 | 13.4 | 9.3 | 7.0 |
| 0 1 −2 | 5.7439 | 15.41 | 2 | 77.0 | 45.9 | 4.2 | 1.4 |
| 0 2 −1 | 4.9121 | 18.04 | 2 | 72.0 | 29.1 | 6.6 | 2.5 |
| 0 2 0 | 4.7521 | 18.66 | 2 | 129.3 | 87.6 | 32.2 | 56.3 |
| 1 0 0 | 4.7251 | 18.76 | 2 | 28.5 | 4.2 | 23.4 | 29.4 |
| 1 −1 0 | 4.7130 | 18.81 | 2 | 85.7 | 37.9 | 25.4 | 34.4 |
| −1 1 1 | 4.4819 | 19.79 | 2 | 53.0 | 13.0 | 17.8 | 15.3 |
| 0 1 2 | 4.4409 | 19.98 | 2 | 75.8 | 26.2 | 16.0 | 12.2 |
| 0 2 −2 | 4.3305 | 20.49 | 2 | 9.2 | 0.4 | 29.2 | 38.6 |
| 1 −1 1 | 4.2649 | 20.81 | 2 | 120.7 | 60.9 | 23.4 | 24.0 |
| 1 0 −2 | 4.1228 | 21.54 | 2 | 121.9 | 57.8 | 48.0 | 94.4 |
| 1 0 1 | 4.0877 | 21.72 | 2 | 92.3 | 32.6 | 23.2 | 21.8 |
| 1 1 −1 | 4.0402 | 21.98 | 2 | 151.2 | 85.3 | 25.3 | 25.3 |
| 0 2 1 | 4.0213 | 22.09 | 2 | 90.0 | 30.0 | 36.3 | 51.5 |
| 0 1 −3 | 4.0159 | 22.12 | 2 | 104.1 | 39.9 | 39.4 | 60.6 |
| 0 0 3 | 3.8856 | 22.87 | 2 | 75.3 | 19.5 | 21.1 | 16.2 |
| −1 1 2 | 3.7997 | 23.39 | 2 | 61.0 | 12.2 | 11.8 | 4.8 |
| 1 1 −2 | 3.7651 | 23.61 | 2 | 79.5 | 20.3 | 19.0 | 12.4 |
| 1 −2 1 | 3.7203 | 23.90 | 2 | 71.9 | 16.2 | 12.2 | 5.0 |
| −1 2 1 | 3.5978 | 24.73 | 2 | 70.1 | 14.4 | 37.7 | 44.7 |
| 0 2 −3 | 3.5373 | 25.16 | 2 | 71.9 | 14.6 | 29.2 | 25.9 |
| 1 1 1 | 3.3932 | 26.24 | 2 | 74.0 | 14.1 | 12.0 | 4.1 |
| 1 0 −3 | 3.3723 | 26.41 | 2 | 119.5 | 36.3 | 32.6 | 29.4 |
| 1 0 2 | 3.3404 | 26.67 | 2 | 43.1 | 4.6 | 20.2 | 11.1 |
| 0 3 −1 | 3.3023 | 26.98 | 2 | 59.6 | 8.6 | 32.4 | 27.9 |
| 1 −2 2 | 3.3000 | 27.00 | 2 | 163.7 | 65.0 | 43.6 | 50.6 |
| 0 1 3 | 3.2862 | 27.11 | 2 | 89.9 | 19.4 | 18.6 | 9.2 |
| 0 2 2 | 3.2596 | 27.34 | 2 | 130.7 | 40.4 | 43.9 | 50.0 |
| 1 1 −3 | 3.2523 | 27.40 | 2 | 85.3 | 17.1 | 23.6 | 14.4 |
| 1 2 −1 | 3.1589 | 28.23 | 2 | 99.2 | 21.7 | 29.1 | 20.6 |
| −1 2 2 | 3.1337 | 28.46 | 2 | 90.1 | 17.6 | 13.3 | 4.3 |
| −1 1 3 | 3.1089 | 28.69 | 2 | 81.8 | 14.2 | 7.9 | 1.5 |
| 1 2 0 | 3.0049 | 29.71 | 2 | 76.6 | 11.6 | 8.1 | 1.4 |
| 1 −3 0 | 2.9893 | 29.87 | 2 | 117.3 | 26.9 | 22.8 | 11.4 |
| 0 0 4 | 2.9142 | 30.65 | 2 | 116.2 | 25.0 | 20.0 | 8.3 |
| 1 −1 3 | 2.8983 | 30.83 | 2 | 125.8 | 28.9 | 43.1 | 38.3 |
| 0 3 −3 | 2.8870 | 30.95 | 2 | 88.3 | 14.1 | 19.6 | 7.8 |
| 0 2 −4 | 2.8720 | 31.12 | 2 | 142.4 | 36.3 | 27.3 | 15.1 |
| 1 1 2 | 2.8662 | 31.18 | 2 | 112.5 | 22.6 | 41.6 | 35.0 |
| 0 3 1 | 2.8596 | 31.25 | 2 | 118.4 | 24.9 | 26.7 | 14.4 |
| 1 2 −3 | 2.8479 | 31.39 | 2 | 150.2 | 39.6 | 32.3 | 20.8 |
| 1 −3 2 | 2.8156 | 31.76 | 2 | 149.4 | 38.3 | 26.4 | 13.6 |
| 1 0 −4 | 2.7550 | 32.47 | 2 | 88.3 | 12.7 | 17.2 | 5.5 |
| 1 1 −4 | 2.7393 | 32.66 | 2 | 86.9 | 12.2 | 22.1 | 9.1 |
| 1 0 3 | 2.7306 | 32.77 | 2 | 16.0 | 0.4 | 26.2 | 12.6 |
| 1 2 1 | 2.7116 | 33.01 | 2 | 123.9 | 24.2 | 20.5 | 7.6 |
| −1 2 3 | 2.6619 | 33.64 | 2 | 108.0 | 17.7 | 30.2 | 16.0 |
| 0 1 4 | 2.5888 | 34.62 | 2 | 23.8 | 0.8 | 26.6 | 11.8 |
| −1 1 4 | 2.5618 | 35.00 | 2 | 75.6 | 7.9 | 28.3 | 13.0 |
| 1 −3 3 | 2.5372 | 35.35 | 2 | 54.1 | 4.0 | 27.4 | 12.0 |
| −1 3 2 | 2.5274 | 35.49 | 2 | 73.1 | 7.2 | 27.3 | 11.8 |
| 1 2 −4 | 2.5244 | 35.53 | 2 | 46.8 | 2.9 | 41.6 | 27.5 |
| 1 3 −2 | 2.4970 | 35.94 | 2 | 91.8 | 11.0 | 35.4 | 19.5 |
| 0 4 −1 | 2.4686 | 36.36 | 2 | 108.2 | 14.9 | 21.1 | 6.8 |
| −2 1 1 | 2.4573 | 36.54 | 2 | 111.0 | 15.6 | 19.8 | 5.9 |
| 0 4 −2 | 2.4561 | 36.56 | 2 | 6.9 | 0.1 | 27.2 | 11.2 |
| 2 −1 0 | 2.4358 | 36.87 | 2 | 79.0 | 7.7 | 53.1 | 41.8 |
| 0 1 −5 | 2.4285 | 36.99 | 2 | 127.8 | 20.1 | 32.7 | 15.8 |
| 2 0 −1 | 2.4174 | 37.16 | 2 | 62.5 | 4.8 | 27.8 | 11.3 |
| 1 1 3 | 2.4160 | 37.18 | 2 | 91.3 | 10.1 | 37.5 | 20.5 |
| 1 −4 1 | 2.4027 | 37.40 | 2 | 67.4 | 5.5 | 27.5 | 11.0 |
| 1 3 −3 | 2.3960 | 37.51 | 2 | 69.9 | 5.8 | 30.1 | 13.0 |
| 1 −2 4 | 2.3895 | 37.61 | 2 | 50.9 | 3.1 | 33.5 | 16.0 |
| 1 2 2 | 2.3838 | 37.71 | 2 | 52.5 | 3.3 | 35.4 | 17.9 |
| 1 3 0 | 2.3773 | 37.81 | 2 | 32.5 | 1.2 | 37.8 | 20.2 |
| 0 2 −5 | 2.3751 | 37.85 | 2 | 27.4 | 0.9 | 53.1 | 39.9 |
| −2 1 2 | 2.3743 | 37.86 | 2 | 71.2 | 5.9 | 30.6 | 13.3 |
| 2 0 −2 | 2.3715 | 37.91 | 2 | 34.4 | 1.4 | 31.5 | 14.0 |
| 1 −4 0 | 2.3665 | 37.99 | 2 | 76.0 | 6.7 | 48.9 | 33.6 |
| 2 −2 0 | 2.3565 | 38.16 | 2 | 46.0 | 2.4 | 42.1 | 24.7 |
| −2 2 1 | 2.3424 | 38.40 | 2 | 48.0 | 2.6 | 42.3 | 24.6 |
| 0 0 5 | 2.3314 | 38.59 | 2 | 49.9 | 2.8 | 29.3 | 11.8 |
| 2 −1 1 | 2.3174 | 38.83 | 2 | 93.3 | 9.6 | 42.4 | 24.3 |
| 1 0 −5 | 2.2924 | 39.27 | 2 | 38.6 | 1.6 | 42.4 | 23.8 |
| 1 0 4 | 2.2743 | 39.59 | 2 | 87.1 | 8.0 | 43.9 | 25.1 |
| −1 4 1 | 2.2438 | 40.16 | 2 | 33.4 | 1.1 | 36.1 | 16.6 |
| 2 0 −3 | 2.2405 | 40.22 | 2 | 101.5 | 10.5 | 35.0 | 15.5 |
| 2 1 −2 | 2.2341 | 40.34 | 2 | 71.4 | 5.2 | 28.6 | 10.3 |
| −1 3 3 | 2.2308 | 40.40 | 2 | 30.7 | 1.0 | 40.0 | 20.1 |
| 2 0 1 | 2.2255 | 40.50 | 2 | 19.2 | 0.4 | 45.3 | 25.7 |
| 1 3 −4 | 2.2211 | 40.59 | 2 | 43.5 | 1.9 | 52.4 | 34.3 |
| 0 2 4 | 2.2204 | 40.60 | 2 | 48.7 | 2.4 | 42.5 | 22.5 |
| −2 1 3 | 2.2146 | 40.71 | 2 | 49.4 | 2.4 | 40.1 | 20.0 |
| 0 4 1 | 2.2092 | 40.81 | 2 | 103.9 | 10.7 | 74.8 | 69.0 |
| 1 2 −5 | 2.2073 | 40.85 | 2 | 32.0 | 1.0 | 34.5 | 14.7 |
| 1 −4 3 | 2.1995 | 41.00 | 2 | 56.0 | 3.1 | 59.4 | 43.2 |
| 0 3 −5 | 2.1972 | 41.05 | 2 | 26.6 | 0.7 | 46.4 | 26.3 |
| 1 3 1 | 2.1964 | 41.06 | 2 | 104.6 | 10.7 | 57.2 | 40.0 |
| 0 4 −4 | 2.1653 | 41.68 | 2 | 68.0 | 4.4 | 36.6 | 16.0 |
| −2 3 1 | 2.1271 | 42.46 | 2 | 116.6 | 12.3 | 31.2 | 11.2 |
| 1 2 3 | 2.0821 | 43.43 | 2 | 56.7 | 2.8 | 41.0 | 18.6 |
| −1 4 2 | 2.0699 | 43.70 | 2 | 38.2 | 1.2 | 38.4 | 16.1 |
| 2 0 −4 | 2.0614 | 43.89 | 2 | 50.7 | 2.2 | 68.4 | 50.8 |
| 1 4 −2 | 2.0475 | 44.20 | 2 | 61.9 | 3.2 | 40.2 | 17.3 |
| 1 −2 5 | 2.0461 | 44.23 | 2 | 121.5 | 12.2 | 40.3 | 17.4 |
| 2 0 2 | 2.0439 | 44.28 | 2 | 67.0 | 3.7 | 63.3 | 42.9 |
| 1 −1 5 | 2.0328 | 44.54 | 2 | 42.9 | 1.5 | 37.6 | 15.0 |
| −2 1 4 | 2.0198 | 44.84 | 2 | 92.7 | 6.9 | 35.1 | 12.9 |
| 1 −4 4 | 2.0182 | 44.88 | 2 | 90.5 | 6.5 | 72.5 | 54.9 |
| 1 3 −5 | 2.0164 | 44.92 | 2 | 98.6 | 7.8 | 40.8 | 17.4 |
| 1 4 −3 | 2.0112 | 45.04 | 2 | 57.5 | 2.6 | 31.6 | 10.4 |
| 0 4 2 | 2.0106 | 45.05 | 2 | 64.2 | 3.3 | 53.6 | 29.8 |
| 1 3 2 | 1.9906 | 45.53 | 2 | 83.4 | 5.4 | 42.7 | 18.6 |
| 1 1 −6 | 1.9809 | 45.77 | 2 | 119.7 | 11.0 | 27.1 | 7.4 |
| 0 4 −5 | 1.9645 | 46.17 | 2 | 104.0 | 8.1 | 40.7 | 16.5 |
| 2 −2 3 | 1.9540 | 46.43 | 2 | 46.9 | 1.6 | 41.7 | 17.1 |
| −1 2 5 | 1.9467 | 46.62 | 2 | 107.6 | 8.5 | 69.9 | 47.9 |
| 0 0 6 | 1.9428 | 46.72 | 2 | 13.3 | 0.1 | 37.1 | 13.4 |
| 1 4 0 | 1.9416 | 46.75 | 2 | 107.5 | 8.4 | 35.3 | 12.2 |
| 2 2 0 | 1.9360 | 46.89 | 2 | 77.0 | 4.3 | 40.3 | 15.8 |
| 1 0 5 | 1.9344 | 46.93 | 2 | 76.3 | 4.2 | 39.7 | 15.3 |
| 1 −5 0 | 1.9340 | 46.94 | 2 | 8.9 | 0.1 | 38.2 | 14.1 |
| 2 −4 0 | 1.9260 | 47.15 | 2 | 84.2 | 5.1 | 42.3 | 17.2 |
| 0 5 0 | 1.9008 | 47.81 | 2 | 91.9 | 5.8 | 38.1 | 13.6 |
| 1 −5 3 | 1.8891 | 48.13 | 2 | 42.1 | 1.2 | 40.8 | 15.4 |
| −2 4 1 | 1.8833 | 48.29 | 2 | 50.4 | 1.7 | 41.8 | 16.1 |
| 2 −4 2 | 1.8601 | 48.93 | 2 | 86.7 | 4.9 | 43.0 | 16.6 |
| 2 1 −5 | 1.8461 | 49.32 | 2 | 102.7 | 6.8 | 70.2 | 43.9 |
| 1 3 −6 | 1.8140 | 50.26 | 2 | 62.7 | 2.4 | 55.7 | 26.8 |
| −2 4 2 | 1.7989 | 50.71 | 2 | 121.8 | 9.0 | 36.4 | 11.2 |
| 2 3 −3 | 1.7734 | 51.49 | 2 | 66.1 | 2.6 | 38.0 | 12.0 |
| 2 −1 4 | 1.7475 | 52.31 | 2 | 75.0 | 3.2 | 43.8 | 15.5 |
| −1 3 5 | 1.7306 | 52.86 | 2 | 123.0 | 8.3 | 43.7 | 15.1 |
| 2 0 4 | 1.6702 | 54.93 | 2 | 52.4 | 1.4 | 37.5 | 10.5 |
| 0 3 5 | 1.6664 | 55.06 | 2 | 28.9 | 0.4 | 40.2 | 12.0 |
| 0 6 −1 | 1.6323 | 56.32 | 2 | 81.7 | 3.2 | 38.6 | 10.7 |
| 2 −5 3 | 1.6149 | 56.98 | 2 | 124.6 | 7.2 | 51.4 | 18.6 |
| −3 2 2 | 1.6096 | 57.19 | 2 | 84.5 | 3.3 | 44.7 | 14.0 |
| 0 4 −7 | 1.5912 | 57.91 | 2 | 31.8 | 0.5 | 41.6 | 11.9 |
| −3 3 1 | 1.5718 | 58.69 | 2 | 53.5 | 1.2 | 42.1 | 11.9 |
| −1 6 1 | 1.5645 | 58.99 | 2 | 11.2 | 0.1 | 40.4 | 10.9 |
| 1 4 3 | 1.5508 | 59.56 | 2 | 113.6 | 5.4 | 42.1 | 11.7 |
| −1 3 6 | 1.5386 | 60.09 | 2 | 51.4 | 1.1 | 41.2 | 11.0 |
| 1 4 −7 | 1.5264 | 60.62 | 2 | 109.6 | 4.9 | 43.0 | 11.8 |
| −1 2 7 | 1.4982 | 61.88 | 2 | 111.8 | 4.8 | 47.0 | 13.7 |
| 3 −1 2 | 1.4956 | 62.00 | 2 | 62.8 | 1.5 | 42.8 | 11.3 |
| −3 3 3 | 1.4940 | 62.08 | 2 | 70.6 | 1.9 | 42.9 | 11.4 |
| 0 3 −8 | 1.4936 | 62.09 | 2 | 50.7 | 1.0 | 43.8 | 11.9 |
| −3 4 2 | 1.4522 | 64.07 | 2 | 76.1 | 2.1 | 46.2 | 12.6 |
| 3 2 −2 | 1.4505 | 64.15 | 2 | 75.8 | 2.0 | 44.0 | 11.4 |
| 3 0 2 | 1.4453 | 64.41 | 2 | 83.2 | 2.4 | 47.9 | 13.5 |
| 3 2 −3 | 1.4452 | 64.42 | 2 | 98.8 | 3.4 | 51.3 | 15.4 |
| −1 1 8 | 1.4210 | 65.65 | 2 | 48.0 | 0.8 | 49.6 | 14.0 |
| −3 4 3 | 1.4026 | 66.62 | 2 | 84.2 | 2.3 | 44.2 | 10.9 |
| 3 −4 3 | 1.3808 | 67.82 | 2 | 67.6 | 1.4 | 45.2 | 11.1 |
| −3 3 5 | 1.3482 | 69.69 | 2 | 89.8 | 2.4 | 48.2 | 12.2 |
| 3 3 −3 | 1.3467 | 69.78 | 2 | 52.1 | 0.8 | 45.9 | 11.0 |

### Limits

As a test, six supercells were drawn from the harmonic phonons' own distribution of displacements, with zero-point motion. This is the rms force that the harmonic constants miss in them, as a share of the whole, at the first of 100, 300 and 600 K where it passes 40%. The test's supercell is smaller than the phonons', and has harmonic constants of its own. A large share need not shift an element's mean frequency much.

| T (K) | All atoms of F3 | O | S | Ti | Sn |
| --- | --- | --- | --- | --- | --- |
| 300 | 47% | 52% | 42% | 23% | 30% |



## Local structure and the atoms' vibrations of polymorph F3

The phonons here are calculated in the learned interatomic potential that was used for the structure search.

Total scattering and X-ray absorption fine structure see distances between atoms, blurred by vibration. Neighbours tend to move together, so the blur is less than their separate motions would give. For two atoms joined by the unit vector d, the mean square relative displacement is σ² = d·U₁·d + d·U₂·d − 2⟨(d·u₁)(d·u₂)⟩, where U is an atom's own mean square displacement and the last term is summed over all the phonons with their phases.

Polymorph F3's values are those of ordering F3-1 (P1, 40 atoms) alone. It stands for 100% of the weight at 300 K, which is its own and that of any other orderings that weren't calculated and are assigned to it. It is periodic, so disorder among the sites isn't included.

### Polymorph F3

The phonons are the learned potential's, from a supercell of 2840 atoms and a mesh of 12×6×6 wave vectors. Distances are those of its static structure, with no thermal expansion.

#### Near contacts

Each row is a set of contacts that symmetry makes equal, in the first shell of its two elements. Two elements are listed if their shortest distance is within 1.25 times the larger of their nearest-neighbour distances. A shell ends at the widest gap in their distances that begins within 1.35 times the shortest. σ² is in Å². The last column is the share of the two atoms' separate motion at 300 K that their moving together removes.

| Pair | Length (Å) | In the primitive cell | σ² at 20 K | σ² at 100 K | σ² at 200 K | σ² at 300 K | σ² at 450 K | σ² at 600 K | Correlation |
| --- | --- | --- | --- | --- | --- | --- | --- | --- | --- |
| S–O | 1.424 | 1 | 0.0012 | 0.0012 | 0.0012 | 0.0013 | 0.0013 | 0.0014 | 93% |
| S–O | 1.424 | 1 | 0.0012 | 0.0012 | 0.0012 | 0.0012 | 0.0013 | 0.0014 | 95% |
| S–O | 1.427 | 1 | 0.0012 | 0.0012 | 0.0012 | 0.0013 | 0.0013 | 0.0014 | 95% |
| S–O | 1.433 | 1 | 0.0012 | 0.0012 | 0.0012 | 0.0013 | 0.0013 | 0.0014 | 98% |
| S–O | 1.435 | 1 | 0.0013 | 0.0013 | 0.0013 | 0.0013 | 0.0014 | 0.0015 | 94% |
| S–O | 1.438 | 1 | 0.0013 | 0.0013 | 0.0013 | 0.0013 | 0.0013 | 0.0014 | 99% |
| S–O | 1.443 | 1 | 0.0013 | 0.0013 | 0.0013 | 0.0013 | 0.0014 | 0.0015 | 94% |
| S–O | 1.457 | 1 | 0.0014 | 0.0014 | 0.0014 | 0.0014 | 0.0015 | 0.0017 | 93% |
| S–O | 1.459 | 1 | 0.0014 | 0.0014 | 0.0014 | 0.0014 | 0.0015 | 0.0016 | 94% |
| S–O | 1.465 | 1 | 0.0014 | 0.0014 | 0.0014 | 0.0015 | 0.0015 | 0.0017 | 94% |
| S–O | 1.466 | 1 | 0.0014 | 0.0014 | 0.0014 | 0.0015 | 0.0016 | 0.0017 | 94% |
| S–O | 1.470 | 1 | 0.0014 | 0.0014 | 0.0015 | 0.0015 | 0.0016 | 0.0017 | 93% |
| S–O | 1.471 | 1 | 0.0014 | 0.0014 | 0.0015 | 0.0015 | 0.0016 | 0.0017 | 95% |
| S–O | 1.475 | 1 | 0.0015 | 0.0015 | 0.0015 | 0.0015 | 0.0016 | 0.0018 | 94% |
| S–O | 1.477 | 1 | 0.0015 | 0.0015 | 0.0015 | 0.0015 | 0.0016 | 0.0018 | 92% |
| S–O | 1.479 | 1 | 0.0015 | 0.0015 | 0.0015 | 0.0015 | 0.0017 | 0.0018 | 95% |
| S–O | 1.484 | 1 | 0.0015 | 0.0015 | 0.0015 | 0.0015 | 0.0017 | 0.0018 | 92% |
| S–O | 1.484 | 1 | 0.0015 | 0.0015 | 0.0015 | 0.0016 | 0.0017 | 0.0019 | 94% |
| S–O | 1.484 | 1 | 0.0015 | 0.0015 | 0.0015 | 0.0016 | 0.0017 | 0.0019 | 94% |
| S–O | 1.486 | 1 | 0.0015 | 0.0015 | 0.0015 | 0.0015 | 0.0017 | 0.0018 | 93% |
| S–O | 1.489 | 1 | 0.0015 | 0.0015 | 0.0016 | 0.0016 | 0.0017 | 0.0019 | 93% |
| S–O | 1.495 | 1 | 0.0015 | 0.0015 | 0.0016 | 0.0016 | 0.0017 | 0.0019 | 93% |
| S–O | 1.498 | 1 | 0.0016 | 0.0016 | 0.0016 | 0.0017 | 0.0018 | 0.0020 | 92% |
| S–O | 1.508 | 1 | 0.0016 | 0.0016 | 0.0016 | 0.0017 | 0.0018 | 0.0020 | 93% |
| S–O | 1.514 | 1 | 0.0016 | 0.0016 | 0.0016 | 0.0017 | 0.0018 | 0.0020 | 93% |
| S–O | 1.515 | 1 | 0.0016 | 0.0016 | 0.0016 | 0.0017 | 0.0018 | 0.0021 | 91% |
| Ti–O | 1.667 | 1 | 0.0016 | 0.0016 | 0.0016 | 0.0016 | 0.0018 | 0.0020 | 92% |
| Ti–O | 1.726 | 1 | 0.0017 | 0.0017 | 0.0018 | 0.0019 | 0.0021 | 0.0025 | 91% |
| Ti–O | 1.931 | 1 | 0.0024 | 0.0024 | 0.0027 | 0.0032 | 0.0041 | 0.0050 | 86% |
| Ti–O | 1.947 | 1 | 0.0024 | 0.0025 | 0.0029 | 0.0034 | 0.0044 | 0.0055 | 85% |
| Ti–O | 1.999 | 1 | 0.0027 | 0.0029 | 0.0034 | 0.0041 | 0.0055 | 0.0069 | 80% |
| Ti–O | 2.003 | 1 | 0.0029 | 0.0030 | 0.0035 | 0.0042 | 0.0055 | 0.0070 | 84% |
| Ti–O | 2.012 | 1 | 0.0029 | 0.0030 | 0.0035 | 0.0043 | 0.0057 | 0.0072 | 83% |
| Ti–O | 2.026 | 1 | 0.0029 | 0.0031 | 0.0036 | 0.0044 | 0.0059 | 0.0075 | 82% |
| Ti–O | 2.031 | 1 | 0.0027 | 0.0029 | 0.0037 | 0.0046 | 0.0062 | 0.0079 | 78% |
| Ti–O | 2.038 | 1 | 0.0031 | 0.0033 | 0.0040 | 0.0049 | 0.0066 | 0.0085 | 82% |
| Ti–O | 2.077 | 1 | 0.0031 | 0.0033 | 0.0041 | 0.0052 | 0.0070 | 0.0090 | 76% |
| Ti–O | 2.133 | 1 | 0.0027 | 0.0030 | 0.0040 | 0.0051 | 0.0070 | 0.0089 | 74% |
| Sn–O | 1.989 | 1 | 0.0020 | 0.0020 | 0.0022 | 0.0025 | 0.0032 | 0.0039 | 87% |
| Sn–O | 2.011 | 1 | 0.0020 | 0.0021 | 0.0023 | 0.0027 | 0.0034 | 0.0043 | 86% |
| Sn–O | 2.026 | 1 | 0.0021 | 0.0022 | 0.0024 | 0.0029 | 0.0037 | 0.0045 | 87% |
| Sn–O | 2.035 | 1 | 0.0022 | 0.0022 | 0.0025 | 0.0030 | 0.0038 | 0.0048 | 87% |
| Sn–O | 2.057 | 1 | 0.0022 | 0.0023 | 0.0027 | 0.0033 | 0.0043 | 0.0054 | 86% |
| Sn–O | 2.074 | 1 | 0.0023 | 0.0024 | 0.0029 | 0.0036 | 0.0047 | 0.0060 | 84% |
| Sn–O | 2.176 | 1 | 0.0028 | 0.0030 | 0.0040 | 0.0052 | 0.0072 | 0.0093 | 83% |
| Sn–O | 2.197 | 1 | 0.0028 | 0.0032 | 0.0043 | 0.0057 | 0.0079 | 0.0102 | 76% |
| Sn–O | 2.204 | 1 | 0.0031 | 0.0036 | 0.0048 | 0.0064 | 0.0089 | 0.0115 | 82% |
| Sn–O | 2.221 | 1 | 0.0028 | 0.0033 | 0.0046 | 0.0062 | 0.0087 | 0.0113 | 80% |
| Sn–O | 2.255 | 1 | 0.0035 | 0.0039 | 0.0051 | 0.0068 | 0.0095 | 0.0123 | 82% |
| Sn–O | 2.293 | 1 | 0.0037 | 0.0047 | 0.0069 | 0.0095 | 0.0135 | 0.0177 | 71% |
| Sn–O | 2.472 | 1 | 0.0034 | 0.0047 | 0.0073 | 0.0103 | 0.0148 | 0.0194 | 59% |

Where a shell is narrow, a measurement sees its thermal σ² and the static variance of its lengths added together. By kind, and split at any gap of over 0.2 Å, these are:

| Pair | Contacts in the primitive cell | Mean length (Å) | Static variance (Å²) | Thermal σ² at 20 K (Å²) | At 300 K | Range of lengths (Å) | Range of σ² at 300 K |
| --- | --- | --- | --- | --- | --- | --- | --- |
| S–O | 26 | 1.469 | 0.0007 | 0.0014 | 0.0015 | 1.424 to 1.515 | 0.0012 to 0.0017 |
| Ti–O from 1.67 Å | 2 | 1.696 | 0.0009 | 0.0016 | 0.0018 | 1.667 to 1.726 | 0.0016 to 0.0019 |
| Ti–O from 1.93 Å | 10 | 2.020 | 0.0031 | 0.0028 | 0.0043 | 1.931 to 2.133 | 0.0032 to 0.0052 |
| Sn–O | 13 | 2.155 | 0.0180 | 0.0027 | 0.0052 | 1.989 to 2.472 | 0.0025 to 0.0103 |

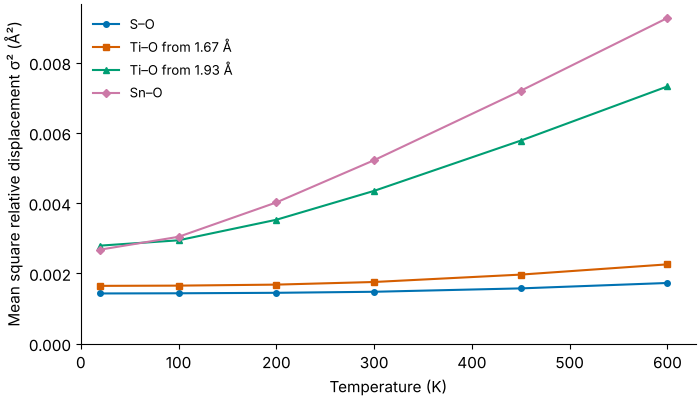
The mean σ² of each kind of near contact in F3. A stiff bond has a small value that rises slowly.

#### Pair distribution

Every pair within 13.5 Å adds a Gaussian of variance σ² at its distance. With ρᵢⱼ(r) the pairs of two elements per Å and per atom, each counted from both of its atoms, ρ the atoms per Å³ and w an element's weight, G(r) = Σ wᵢ·wⱼ·ρᵢⱼ(r)/(⟨w⟩²·r) − 4πr·ρ. Here ρ = 1/14.392. For X-rays w is taken as the atomic number, and for neutrons it is the natural element's scattering length in pymatgen's table. That length is negative for Ti, whose pairs with the other elements give negative peaks. At 300 K, in 1/Å²:

| r (Å) | X-rays | neutrons |
| --- | --- | --- |
| 1.20 | −1.05 | −1.05 |
| 1.30 | −1.13 | −1.13 |
| 1.40 | 0.82 | 0.74 |
| 1.50 | 2.94 | 2.77 |
| 1.60 | −1.20 | −1.36 |
| 1.70 | −1.05 | −1.85 |
| 1.80 | −1.48 | −1.64 |
| 1.90 | −0.94 | −1.94 |
| 2.00 | 1.46 | −1.34 |
| 2.10 | 0.50 | −1.26 |
| 2.20 | −0.31 | −1.00 |
| 2.30 | −0.61 | 0.48 |
| 2.40 | 0.07 | 5.16 |
| 2.50 | −1.26 | 0.50 |
| 2.60 | −1.64 | −0.59 |
| 2.70 | −1.38 | 0.58 |
| 2.80 | −1.24 | 1.05 |
| 2.90 | −1.29 | 0.80 |
| 3.00 | −1.35 | 0.37 |
| 3.10 | −0.74 | −0.10 |
| 3.20 | 1.08 | −0.45 |
| 3.30 | 1.40 | −0.62 |
| 3.40 | 0.63 | −0.98 |
| 3.50 | 1.01 | −0.94 |
| 3.60 | 0.32 | −0.68 |
| 3.70 | 0.13 | −0.60 |
| 3.80 | 0.20 | −0.44 |
| 3.90 | 0.06 | −0.31 |
| 4.00 | −0.16 | −0.10 |
| 4.10 | −0.21 | −0.12 |
| 4.20 | 0.00 | −0.38 |
| 4.30 | 0.27 | −0.49 |
| 4.40 | 0.29 | −0.19 |
| 4.50 | −0.14 | 0.21 |
| 4.60 | −0.29 | 0.43 |
| 4.70 | −0.33 | 0.61 |
| 4.80 | 0.25 | 1.03 |
| 4.90 | 1.39 | 1.59 |
| 5.00 | 1.57 | 1.86 |
| 5.10 | 0.90 | 1.62 |
| 5.20 | 0.29 | 0.94 |
| 5.30 | −0.40 | 0.01 |
| 5.40 | −1.17 | −0.68 |
| 5.50 | −1.51 | −0.89 |
| 5.60 | −1.39 | −0.83 |
| 5.70 | −1.00 | −0.68 |
| 5.80 | −0.53 | −0.58 |
| 5.90 | −0.07 | −0.55 |
| 6.00 | 0.49 | −0.43 |
| 6.10 | 1.03 | −0.21 |
| 6.20 | 1.22 | 0.05 |
| 6.30 | 1.14 | 0.41 |
| 6.40 | 0.99 | 0.57 |
| 6.50 | 0.65 | 0.27 |
| 6.60 | 0.30 | −0.07 |
| 6.70 | 0.19 | −0.27 |
| 6.80 | −0.05 | −0.45 |
| 6.90 | −0.40 | −0.51 |
| 7.00 | −0.61 | −0.38 |
| 7.10 | −0.72 | −0.22 |
| 7.20 | −0.82 | −0.15 |
| 7.30 | −1.03 | −0.13 |
| 7.40 | −1.03 | −0.09 |
| 7.50 | −0.60 | 0.01 |
| 7.60 | 0.10 | 0.15 |
| 7.70 | 0.53 | 0.18 |
| 7.80 | 0.31 | 0.12 |
| 7.90 | 0.06 | 0.07 |
| 8.00 | 0.02 | 0.00 |

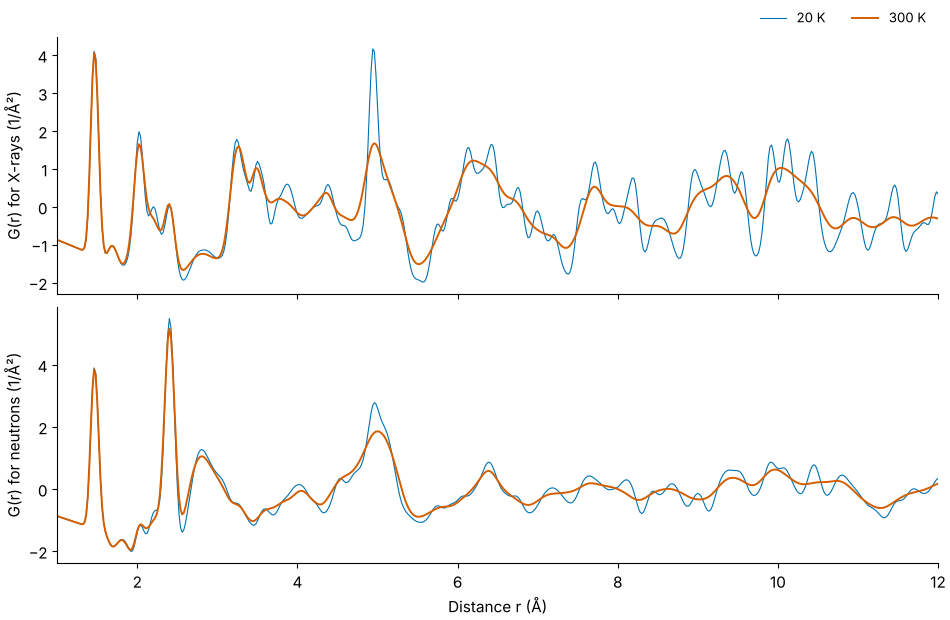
The reduced pair distribution function of F3 at 20 and 300 K, weighted for X-rays and for neutrons. The peaks' widths come from harmonic vibration alone, with no instrument's blur.

#### Kinetic energies and isotopes

An atom's kinetic energy K is half of its share of every mode's energy, and its mean force constant is its mass times its mean square angular frequency. K exceeds the classical 3kT/2 by an amount that, when hot, goes as the force constant over the mass, so among one element's sites the stiffest draws the heavy isotopes most. Modes too soft to count elsewhere are given their classical energy here. For a nominal isotope one unit heavier than the element's mean mass m, whether or not it has one, ln β = (K/kT − 3/2)/(m + 1), to first order in the mass. For the first site below at 300 K that is (62.024/25.852 − 1.5)/(16.00 + 1) = 52.90×10⁻³. Between two phases at equilibrium the difference of their 1000 ln β is the vibrational part of the fractionation, per thousand. In the heaviest elements the nucleus's size matters more.

| Element | Atoms | Nearest neighbour (Å) | K at 20 K (meV) | K at 300 K | K at 600 K | Force constant (N/m) | 1000 ln β at 300 K | At 600 K |
| --- | --- | --- | --- | --- | --- | --- | --- | --- |
| O | 1 | 1.457 | 48.391 | 62.024 | 91.504 | 386 | 52.90 | 15.87 |
| O | 1 | 1.477 | 48.230 | 61.605 | 91.123 | 373 | 51.94 | 15.44 |
| O | 1 | 1.424 | 48.026 | 63.213 | 92.767 | 431 | 55.60 | 17.31 |
| O | 1 | 1.470 | 50.857 | 63.123 | 92.025 | 398 | 55.40 | 16.46 |
| O | 1 | 1.435 | 47.011 | 62.218 | 91.951 | 404 | 53.34 | 16.38 |
| O | 1 | 1.465 | 46.799 | 61.042 | 90.904 | 369 | 50.66 | 15.19 |
| O | 1 | 1.514 | 48.862 | 61.715 | 90.995 | 366 | 52.19 | 15.29 |
| O | 1 | 1.427 | 48.334 | 63.183 | 92.669 | 427 | 55.53 | 17.19 |
| O | 1 | 1.475 | 46.039 | 60.745 | 90.657 | 361 | 49.99 | 14.91 |
| O | 1 | 1.466 | 48.066 | 61.588 | 91.151 | 374 | 51.90 | 15.47 |
| O | 1 | 1.484 | 50.898 | 62.772 | 91.696 | 387 | 54.60 | 16.09 |
| O | 1 | 1.424 | 48.475 | 63.369 | 92.819 | 432 | 55.96 | 17.37 |
| O | 1 | 1.489 | 47.328 | 60.906 | 90.596 | 356 | 50.35 | 14.84 |
| O | 1 | 1.484 | 49.476 | 62.595 | 91.714 | 389 | 54.20 | 16.11 |
| O | 1 | 1.459 | 49.488 | 62.857 | 92.061 | 402 | 54.79 | 16.50 |
| O | 1 | 1.498 | 48.735 | 61.245 | 90.638 | 355 | 51.12 | 14.88 |
| O | 1 | 1.508 | 49.672 | 61.923 | 91.060 | 367 | 52.67 | 15.36 |
| O | 1 | 1.495 | 49.433 | 62.184 | 91.345 | 377 | 53.26 | 15.69 |
| O | 1 | 1.486 | 48.965 | 61.973 | 91.281 | 376 | 52.78 | 15.62 |
| O | 1 | 1.471 | 48.715 | 61.755 | 91.165 | 373 | 52.29 | 15.48 |
| O | 1 | 1.515 | 48.798 | 61.460 | 90.776 | 359 | 51.61 | 15.04 |
| O | 1 | 1.484 | 50.557 | 63.042 | 91.917 | 394 | 55.21 | 16.34 |
| O | 1 | 1.443 | 48.838 | 63.412 | 92.709 | 426 | 56.05 | 17.24 |
| O | 1 | 1.479 | 50.563 | 62.785 | 91.696 | 386 | 54.63 | 16.09 |
| O | 1 | 1.667 | 40.306 | 55.579 | 87.264 | 262 | 38.23 | 11.05 |
| O | 1 | 1.726 | 45.660 | 58.171 | 88.607 | 297 | 44.13 | 12.57 |
| O | 1 | 1.433 | 37.880 | 59.270 | 90.620 | 375 | 46.63 | 14.86 |
| O | 1 | 1.438 | 37.491 | 58.890 | 90.304 | 364 | 45.77 | 14.50 |
| S | 1 | 1.424 | 65.752 | 75.754 | 100.514 | 1297 | 43.26 | 13.43 |
| S | 1 | 1.457 | 65.260 | 75.280 | 100.089 | 1266 | 42.71 | 13.18 |
| S | 1 | 1.435 | 64.283 | 74.516 | 99.550 | 1234 | 41.82 | 12.87 |
| S | 1 | 1.466 | 64.774 | 75.080 | 99.927 | 1254 | 42.48 | 13.09 |
| S | 1 | 1.424 | 65.253 | 75.428 | 100.364 | 1292 | 42.88 | 13.34 |
| S | 1 | 1.427 | 65.191 | 75.267 | 100.159 | 1274 | 42.69 | 13.22 |
| S | 1 | 1.433 | 37.570 | 59.083 | 90.600 | 754 | 23.76 | 7.63 |
| Ti | 1 | 1.667 | 30.972 | 49.006 | 83.222 | 450 | 8.10 | 2.24 |
| Ti | 1 | 1.726 | 32.455 | 49.538 | 83.434 | 463 | 8.52 | 2.33 |
| Sn | 1 | 1.989 | 19.027 | 43.193 | 79.889 | 449 | 1.43 | 0.38 |
| Sn | 1 | 2.176 | 10.644 | 40.156 | 78.267 | 136 | 0.45 | 0.11 |
| Sn | 1 | 2.204 | 9.427 | 39.898 | 78.134 | 110 | 0.36 | 0.09 |

### Limits

As a test, six supercells were drawn from the harmonic phonons' own distribution of displacements, with zero-point motion. This is the rms force that the harmonic constants miss in them, as a share of the whole, at the first of 100, 300 and 600 K where it passes 40%. The test's supercell is smaller than the phonons', and has harmonic constants of its own. A large share need not shift an element's mean frequency much.

| T (K) | All atoms of F3 | O | S | Ti | Sn |
| --- | --- | --- | --- | --- | --- |
| 300 | 47% | 52% | 42% | 23% | 30% |



Further known sources of error: an incomplete relaxation.

## Optical properties of Ti2Sn3S7O28 in polymorph F3

Values are for ordering F3-1 (P1) alone. It stands for 100% of this polymorph's weight at 300 K, which includes any orderings that have no DFT of their own.

#### Set-up

The cell has 40 atoms, and these vectors in Å, which fix the axes x, y and z and all fractional coordinates: a₁ = (4.9304, 0.0004, 0.0026); a₂ = (-1.9782, 9.9075, -0.0013); a₃ = (-1.8991, -3.4322, 11.6560). The ground state is that of r²SCAN+rVV10 in VASP, at 600 eV on a 4×2×2 mesh, with 276 valence electrons.

```
       N       E                     dE             d eps       ncg     rms          rms(c)
DAV:   1    -0.388315656134E+03   -0.38832E+03   -0.80128E+00  8160   0.410E+01    0.564E+00
DAV:   2    -0.387777834066E+03    0.53782E+00   -0.19989E+00  8000   0.218E+01    0.351E+00
DAV:   3    -0.387672029989E+03    0.10580E+00   -0.43357E-01  8160   0.883E+00    0.200E+00
DAV:   4    -0.387676888475E+03   -0.48585E-02   -0.18016E-01  8336   0.525E+00    0.757E-01
DAV:   5    -0.387676508601E+03    0.37987E-03   -0.53034E-02  8216   0.287E+00    0.428E-01
DAV:   6    -0.387676814234E+03   -0.30563E-03   -0.12255E-02  8352   0.130E+00    0.190E-01
DAV:   7    -0.387676996646E+03   -0.18241E-03   -0.43859E-03  8352   0.669E-01    0.116E-01
DAV:   8    -0.387677041897E+03   -0.45251E-04   -0.11232E-03  8280   0.409E-01    0.576E-02
DAV:   9    -0.387677022107E+03    0.19790E-04   -0.47428E-04  6632   0.204E-01    0.189E-02
DAV:  10    -0.387677047219E+03   -0.25112E-04   -0.13357E-04  5152   0.152E-01    0.588E-03
DAV:  11    -0.387677050935E+03   -0.37154E-05   -0.47284E-05  4232   0.836E-02
   1 F= -.38767705E+03 E0= -.38767705E+03  d E =-.103711E-59
```

Its density was then held while many empty bands were found on other meshes. ε₂ is the sum of the squared dipoles of all the vertical transitions at each energy, integrated by tetrahedra, and ε₁ follows from it by the Kramers–Kronig relation. This treats electrons and holes as independent, so it has no excitons, no local fields and no transitions that need a phonon. These are the optical run's main settings.

```
ENCUT = 600
NBANDS = 306
ISMEAR = -5
SIGMA = 0.03
METAGGA = R2SCAN
LUSE_VDW = True
BPARAM = 11.95
CPARAM = 0.0093
ICHARG = 11
LOPTICS = True
OMEGAMAX = 120
NEDOS = 12001
CSHIFT = 1e-06
```

#### Convergence

On the 4×2×1 mesh VASP's real part begins with the static tensor:

```
  frequency dependent      REAL DIELECTRIC FUNCTION (independent particle, no local field effects) density-density
     E(ev)        X           Y           Z          XY          YZ          ZX
    0.000000    3.264112    3.221561    3.333679   -0.113463    0.075801   -0.093745
```

On the 5×3×2 mesh VASP's real part begins with the static tensor:

```
  frequency dependent      REAL DIELECTRIC FUNCTION (independent particle, no local field effects) density-density
     E(ev)        X           Y           Z          XY          YZ          ZX
    0.000000    3.269664    3.226431    3.334741   -0.112600    0.072936   -0.093027
```

| Mesh | Distinct points | Bands | Complete to (eV) | Least direct gap (eV) | ε₁(0) along x | Along y | Along z | Mean |
| --- | --- | --- | --- | --- | --- | --- | --- | --- |
| 4×2×1 | 6 | 312 | 25.56 | 2.358 | 3.264 | 3.222 | 3.334 | 3.273 |
| 5×3×2 | 16 | 320 | 26.28 | 2.367 | 3.270 | 3.226 | 3.335 | 3.277 |

A run is complete up to its top band's lowest level, measured from the valence top. VASP rounds the number of bands up to suit its processors, so two meshes can have unlike numbers. The finer mesh is the one used from here on. As a check, the static limit was also summed directly from the dipoles at the mesh's points, as ε = 1 + (8π e²/V) Σ w r²/ΔE, where r² is the squared dipole as a mean over x, y and z, with e² = 14.400 eV Å, V = 569.42 Å³ and w each point's weight with its spins. That gives 3.267, against 3.277 from VASP. Up to 23 eV, where both runs are complete, this sum is 3.152 on the coarser mesh and 3.150 on the finer. The table shows how this sum and the oscillator strengths build up with the transitions' energy.

| Up to (eV) | ε₁(0) so far | Electrons' worth of strength |
| --- | --- | --- |
| 3 | 1.033 | 0.09 |
| 4 | 1.131 | 0.64 |
| 5 | 1.320 | 2.20 |
| 6 | 1.592 | 5.58 |
| 7 | 1.850 | 10.03 |
| 8 | 1.989 | 13.26 |
| 9 | 2.108 | 16.80 |
| 10 | 2.227 | 21.23 |
| 12 | 2.499 | 34.80 |
| 14 | 2.700 | 48.76 |
| 16 | 2.825 | 60.34 |
| 18 | 2.966 | 77.22 |
| 20 | 3.068 | 92.23 |
| 22 | 3.128 | 103.19 |
| 24 | 3.169 | 112.07 |
| 26 | 3.201 | 120.44 |
| 28 | 3.224 | 127.11 |
| 30 | 3.235 | 130.98 |
| all | 3.267 | 149.86 |

A complete set of bands would give about the cell's 276 electrons, so 126 are missing, all in transitions above 26.28 eV. One electron's strength at the energy ΔE adds (4π e² ħ²/mV)/ΔE² = 2.42 eV²/ΔE² to the static permittivity. So the permittivity here is too low, by at most 126 × 2.42/26.28² = 0.44, and by less as far as those transitions lie higher.

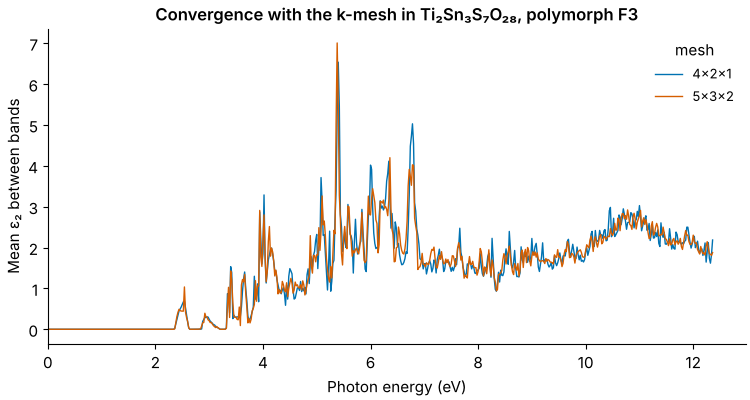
The mean ε₂ of transitions between bands on each k-mesh, as calculated, with no shift and no further smoothing.

#### The gap

The band edges were sought on the finer mesh and in a further run at the held density, at Γ and at the band edges' own points. These are VASP's levels in eV round the gap, where the edges and the least direct gap lie.

```
 k-point     1 :       0.0000    0.3333    0.5000
  band No.  band energies     occupation
    137       1.3152      2.00000
    138       1.7561      2.00000
    139       4.1232      0.00000
    140       4.6714      0.00000
```

So r²SCAN+rVV10 has the valence top at (0, 0.333, 0.5) and the conduction bottom at (0, 0.333, 0.5), and its gap is 4.1232 − 1.7561 = 2.367 eV. The least direct gap is 2.367 eV, at (0, 0.333, 0.5).

A semilocal functional tends to make gaps too narrow, so the levels were calculated again in the hybrid HSE06. A gap needs fewer k-points than a spectrum does. It was run at 500 eV on a 4×2×2 mesh, with the band edges' own points added at no weight where the mesh lacks them. r²SCAN was run first with the same settings and no rVV10, to give the starting orbitals and a gap to compare with.

```
 k-point    10 :       0.0000    0.5000    0.5000
  band No.  band energies     occupation
    137       1.3256      2.00000
    138       1.7891      2.00000
    139       4.1255      0.00000
    140       4.6822      0.00000
 k-point     4 :       0.0000    0.5000    0.0000
  band No.  band energies     occupation
    137       1.3356      2.00000
    138       1.7731      2.00000
    139       4.1254      0.00000
    140       4.6830      0.00000
```

Its gap is 4.1254 − 1.7891 = 2.336 eV, and its least direct gap among these few points 2.336 eV. The hybrid then took these settings and cycles.

```
ENCUT = 500
NBANDS = 152
GGA = PE
LHFCALC = True
HFSCREEN = 0.20787
PRECFOCK = Fast
```

```
       N       E                     dE             d eps       ncg     rms          rms(c)
DAV:   1    -0.336002506805E+03   -0.33600E+03   -0.51621E+00  8072   0.241E+01    0.186E+00
DAV:   2    -0.336011455162E+03   -0.89484E-02   -0.58843E-01  8496   0.705E+00    0.142E+00
DAV:   3    -0.336009425502E+03    0.20297E-02   -0.12509E-01  8512   0.379E+00    0.115E+00
DAV:   4    -0.336013700468E+03   -0.42750E-02   -0.25950E-02  7168   0.203E+00    0.897E-01
DAV:   5    -0.336013253656E+03    0.44681E-03   -0.10895E-02  6392   0.118E+00    0.642E-01
DAV:   6    -0.336013839800E+03   -0.58614E-03   -0.41351E-03  4520   0.782E-01    0.476E-01
DAV:   7    -0.336014033758E+03   -0.19396E-03   -0.12731E-03  3136   0.548E-01
   1 F= -.33601403E+03 E0= -.33601403E+03  d E =-.107935E-10
```

These are its levels at every point that was run.

```
 k-point     1 :       0.0000    0.0000    0.0000
  band No.  band energies     occupation
    137       0.8228      2.00000
    138       1.2732      2.00000
    139       4.6906      0.00000
    140       5.1778      0.00000
 k-point     2 :       0.2500    0.0000    0.0000
  band No.  band energies     occupation
    137       0.7591      2.00000
    138       1.2692      2.00000
    139       4.7794      0.00000
    140       5.0957      0.00000
 k-point     3 :       0.5000    0.0000    0.0000
  band No.  band energies     occupation
    137       0.6767      2.00000
    138       1.2318      2.00000
    139       4.8019      0.00000
    140       4.9908      0.00000
 k-point     4 :       0.0000    0.5000    0.0000
  band No.  band energies     occupation
    137       0.8195      2.00000
    138       1.3493      2.00000
    139       4.6698      0.00000
    140       5.1832      0.00000
 k-point     5 :       0.2500    0.5000    0.0000
  band No.  band energies     occupation
    137       0.7558      2.00000
    138       1.3317      2.00000
    139       4.7502      0.00000
    140       5.0981      0.00000
 k-point     6 :       0.5000    0.5000    0.0000
  band No.  band energies     occupation
    137       0.6902      2.00000
    138       1.2784      2.00000
    139       4.7692      0.00000
    140       5.0160      0.00000
 k-point     7 :       0.0000    0.0000    0.5000
  band No.  band energies     occupation
    137       0.8123      2.00000
    138       1.2866      2.00000
    139       4.6907      0.00000
    140       5.1847      0.00000
 k-point     8 :       0.2500    0.0000    0.5000
  band No.  band energies     occupation
    137       0.7555      2.00000
    138       1.2746      2.00000
    139       4.7797      0.00000
    140       5.1003      0.00000
 k-point     9 :       0.5000    0.0000    0.5000
  band No.  band energies     occupation
    137       0.6761      2.00000
    138       1.2308      2.00000
    139       4.8036      0.00000
    140       5.0017      0.00000
 k-point    10 :       0.0000    0.5000    0.5000
  band No.  band energies     occupation
    137       0.8098      2.00000
    138       1.3633      2.00000
    139       4.6700      0.00000
    140       5.1805      0.00000
 k-point    11 :       0.2500    0.5000    0.5000
  band No.  band energies     occupation
    137       0.7512      2.00000
    138       1.3418      2.00000
    139       4.7504      0.00000
    140       5.1002      0.00000
 k-point    12 :       0.5000    0.5000    0.5000
  band No.  band energies     occupation
    137       0.6900      2.00000
    138       1.2828      2.00000
    139       4.7695      0.00000
    140       5.0128      0.00000
 k-point    13 :       0.0000    0.3333    0.5000
  band No.  band energies     occupation
    137       0.8105      2.00000
    138       1.3442      2.00000
    139       4.6752      0.00000
    140       5.1816      0.00000
 k-point    14 :       0.0000    0.3333    0.0000
  band No.  band energies     occupation
    137       0.8205      2.00000
    138       1.3302      2.00000
    139       4.6752      0.00000
    140       5.1818      0.00000
```

The valence top lies at (0, 0.5, 0.5) and the conduction bottom at (0, 0.5, 0), so the gap is 4.6698 − 1.3633 = 3.307 eV. Among these points the least direct gap is 3.307 eV, at (0, 0.5, 0.5). At the same settings the hybrid thus changes the gap by +0.970 eV. Those settings, with no rVV10, a lower cutoff and fewer points, take the gap from r²SCAN+rVV10's 2.367 to 2.336 eV, which no error bar here covers. Against the gap of the spectrum's own bands, HSE06's lies 3.3065 − 2.3671 = 0.9394 eV higher. Moving all their empty levels up by that puts their least direct gap at 2.367 + 0.939 = 3.31 eV.

For an error bar both were run again on a 3×2×1 mesh. First r²SCAN, then HSE06:

```
 k-point     3 :       0.0000    0.5000    0.0000
  band No.  band energies     occupation
    137       1.3356      2.00000
    138       1.7729      2.00000
    139       4.1248      0.00000
    140       4.6828      0.00000
```

```
 k-point     3 :       0.0000    0.5000    0.0000
  band No.  band energies     occupation
    137       0.8191      2.00000
    138       1.3489      2.00000
    139       4.6704      0.00000
    140       5.1833      0.00000
```

Here the gaps are 4.1248 − 1.7729 = 2.352 eV and 4.6704 − 1.3489 = 3.321 eV, so the hybrid's change is +0.970 eV. HSE06's gaps on the two meshes differ by |3.3065 − 3.3215| = 0.0150 eV.

Heavy atoms' orbitals make up part of the band edges, so r²SCAN was also run with spinors and spin–orbit coupling, self-consistently on a 3×2×1 mesh with the band edges' own points added. These are the edges without the coupling, and then with it, where each level holds one electron.

```
 k-point     3 :       0.0000    0.5000    0.0000
  band No.  band energies     occupation
    137       1.3358      2.00000
    138       1.7727      2.00000
    139       4.1247      0.00000
    140       4.6828      0.00000
```

```
 k-point     4 :       0.0000    0.5000    0.0000
  band No.  band energies     occupation
    273       1.3351      1.00000
    274       1.3352      1.00000
    275       1.7712      1.00000
    276       1.7712      1.00000
    277       4.1236      0.00000
    278       4.1236      0.00000
    279       4.6795      0.00000
    280       4.6795      0.00000
```

The gap goes from 4.1247 − 1.7727 = 2.352 eV to 4.1236 − 1.7712 = 2.352 eV, a change of 0.000 eV. Added to HSE06's gap, that gives 3.31 eV. The spectrum below leaves the coupling out.

#### Which transitions are allowed

A transition's oscillator strength along an axis is f = ΔE |r|² / (ħ²/2m), with r the dipole between its two states, read from VASP's file WAVEDER. It is added up over degenerate levels, for one spin. ħ²/2m is 3.810 eV Å². Here and below, physical constants are CODATA's. V1 is the highest filled band and C1 the lowest empty one. Here a transition counts as allowed if f reaches 0.05 along some axis, as forbidden if it stays under 0.001, and as weak in between. These are the lowest at the points of the further run, among those from at most the 11 highest filled bands to at most the 7 lowest empty ones, with r²SCAN+rVV10's own energies.

At (0, 0.333, 0.5):

| ΔE (eV) | From | To | r² along x, y, z (Å²) | f along x | f along y | f along z | Kind |
| --- | --- | --- | --- | --- | --- | --- | --- |
| 2.367 | V1 (O p 48% and Sn s 30%) | C1 (Ti d 90%) | 0.0194, 0.1456, 0.0015 | 0.0120 | 0.0904 | 0.0009 | allowed |
| 2.808 | V2 (O p 67% and Sn s 21%) | C1 (Ti d 90%) | 0.0005, 0.0038, 0.0008 | 0.0004 | 0.0028 | 0.0006 | weak |
| 2.915 | V1 (O p 48% and Sn s 30%) | C2 (Ti d 81% and O p 13%) | 0.0045, 0.0062, 0.0015 | 0.0035 | 0.0048 | 0.0012 | weak |
| 2.996 | V1 (O p 48% and Sn s 30%) | C3 (Ti d 71% and O p 20%) | 0.0016, 0.0002, 0.0017 | 0.0013 | 0.0001 | 0.0014 | weak |
| 3.005 | V1 (O p 48% and Sn s 30%) | C4 (Ti d 75% and O p 17%) | 0.0009, 0.0068, 0.0003 | 0.0007 | 0.0054 | 0.0003 | weak |
| 3.016 | V1 (O p 48% and Sn s 30%) | C5 (Ti d 41%, O p 37% and S p 17%) | 0.0014, 0.0017, 0.0191 | 0.0011 | 0.0013 | 0.0151 | weak |
| 3.320 | V3 (O p 97%) | C1 (Ti d 90%) | 0.0073, 0.0007, 0.0009 | 0.0063 | 0.0006 | 0.0008 | weak |
| 3.331 | V4 (O p 98%) | C1 (Ti d 90%) | 0.0314, 0.0039, 0.0018 | 0.0275 | 0.0034 | 0.0015 | weak |
| 3.356 | V2 (O p 67% and Sn s 21%) | C2 (Ti d 81% and O p 13%) | 0.0117, 0.0037, 0.0069 | 0.0103 | 0.0032 | 0.0061 | weak |
| 3.437 | V2 (O p 67% and Sn s 21%) | C3 (Ti d 71% and O p 20%) | 0.0001, 0.0064, 0.0044 | 0.0001 | 0.0058 | 0.0040 | weak |
| 3.446 | V2 (O p 67% and Sn s 21%) | C4 (Ti d 75% and O p 17%) | 0.0106, 0.0251, 0.0017 | 0.0096 | 0.0227 | 0.0015 | weak |
| 3.457 | V2 (O p 67% and Sn s 21%) | C5 (Ti d 41%, O p 37% and S p 17%) | 0.0036, 0.0189, 0.0453 | 0.0032 | 0.0172 | 0.0411 | weak |

At (0, 0.333, 0):

| ΔE (eV) | From | To | r² along x, y, z (Å²) | f along x | f along y | f along z | Kind |
| --- | --- | --- | --- | --- | --- | --- | --- |
| 2.383 | V1 (O p 48%, Sn s 30% and Sn p 10%) | C1 (Ti d 90%) | 0.0200, 0.1501, 0.0013 | 0.0125 | 0.0939 | 0.0008 | allowed |
| 2.797 | V2 (O p 67% and Sn s 22%) | C1 (Ti d 90%) | 0.0004, 0.0003, 0.0004 | 0.0003 | 0.0002 | 0.0003 | forbidden |
| 2.930 | V1 (O p 48%, Sn s 30% and Sn p 10%) | C2 (Ti d 85% and O p 11%) | 0.0037, 0.0039, 0.0005 | 0.0028 | 0.0030 | 0.0004 | weak |
| 3.006 | V1 (O p 48%, Sn s 30% and Sn p 10%) | C3 (O p 39%, Ti d 35% and S p 21%) | 0.0001, 0.0008, 0.0282 | 0.0001 | 0.0006 | 0.0222 | weak |
| 3.017 | V1 (O p 48%, Sn s 30% and Sn p 10%) | C4 (Ti d 77% and O p 17%) | 0.0032, 0.0006, 0.0039 | 0.0025 | 0.0005 | 0.0031 | weak |
| 3.044 | V1 (O p 48%, Sn s 30% and Sn p 10%) | C5 (Ti d 68% and O p 22%) | 0.0001, 0.0047, 0.0219 | 0.0001 | 0.0037 | 0.0175 | weak |
| 3.308 | V3 (O p 98%) | C1 (Ti d 90%) | 0.0144, 0.0013, 0.0024 | 0.0125 | 0.0011 | 0.0021 | weak |
| 3.330 | V4 (O p 97%) | C1 (Ti d 90%) | 0.0186, 0.0013, 0.0012 | 0.0162 | 0.0012 | 0.0011 | weak |
| 3.343 | V2 (O p 67% and Sn s 22%) | C2 (Ti d 85% and O p 11%) | 0.0148, 0.0095, 0.0002 | 0.0130 | 0.0083 | 0.0002 | weak |
| 3.420 | V2 (O p 67% and Sn s 22%) | C3 (O p 39%, Ti d 35% and S p 21%) | 0.0030, 0.0251, 0.0292 | 0.0027 | 0.0225 | 0.0262 | weak |
| 3.431 | V2 (O p 67% and Sn s 22%) | C4 (Ti d 77% and O p 17%) | 0.0024, 0.0044, 0.0158 | 0.0022 | 0.0039 | 0.0142 | weak |
| 3.457 | V2 (O p 67% and Sn s 22%) | C5 (Ti d 68% and O p 22%) | 0.0064, 0.0232, 0.0049 | 0.0058 | 0.0211 | 0.0045 | weak |

At Γ:

| ΔE (eV) | From | To | r² along x, y, z (Å²) | f along x | f along y | f along z | Kind |
| --- | --- | --- | --- | --- | --- | --- | --- |
| 2.458 | V1 (O p 46%, Sn s 30% and Sn p 11%) | C1 (Ti d 90%) | 0.0716, 0.0010, 0.0055 | 0.0462 | 0.0006 | 0.0035 | weak |
| 2.806 | V2 (O p 68% and Sn s 21%) | C1 (Ti d 90%) | 0.0004, 0.0000, 0.0006 | 0.0003 | 0.0000 | 0.0004 | forbidden |
| 2.983 | V1 (O p 46%, Sn s 30% and Sn p 11%) | C2 (Ti d 85% and O p 11%) | 0.0042, 0.0054, 0.0028 | 0.0033 | 0.0042 | 0.0022 | weak |
| 3.067 | V1 (O p 46%, Sn s 30% and Sn p 11%) | C3 (O p 47%, S p 25% and Ti d 21%) | 0.0009, 0.0074, 0.0612 | 0.0007 | 0.0060 | 0.0493 | weak |
| 3.076 | V1 (O p 46%, Sn s 30% and Sn p 11%) | C4 (Ti d 80% and O p 15%) | 0.0073, 0.0010, 0.0007 | 0.0059 | 0.0008 | 0.0006 | weak |
| 3.098 | V1 (O p 46%, Sn s 30% and Sn p 11%) | C5 (Ti d 75% and O p 18%) | 0.0013, 0.0037, 0.0167 | 0.0011 | 0.0030 | 0.0136 | weak |
| 3.322 | V3 (O p 98%) | C1 (Ti d 90%) | 0.0205, 0.0011, 0.0029 | 0.0178 | 0.0010 | 0.0025 | weak |
| 3.331 | V2 (O p 68% and Sn s 21%) | C2 (Ti d 85% and O p 11%) | 0.0333, 0.0102, 0.0001 | 0.0291 | 0.0089 | 0.0001 | weak |
| 3.373 | V4 (O p 97%) | C1 (Ti d 90%) | 0.0133, 0.0006, 0.0002 | 0.0118 | 0.0005 | 0.0002 | weak |
| 3.415 | V2 (O p 68% and Sn s 21%) | C3 (O p 47%, S p 25% and Ti d 21%) | 0.0081, 0.0557, 0.0192 | 0.0073 | 0.0499 | 0.0172 | weak |
| 3.424 | V2 (O p 68% and Sn s 21%) | C4 (Ti d 80% and O p 15%) | 0.0091, 0.0080, 0.0078 | 0.0081 | 0.0072 | 0.0070 | weak |
| 3.446 | V2 (O p 68% and Sn s 21%) | C5 (Ti d 75% and O p 18%) | 0.0068, 0.0001, 0.0176 | 0.0062 | 0.0001 | 0.0159 | weak |

The lowest transition, at (0, 0.333, 0.5), goes from O p 48% and Sn s 30% to Ti d 90%. It is allowed, with f = 0.090 along y.

#### The spectrum

These are rows of VASP's imaginary part, every 0.1 eV and then every 0.5, on the 5×3×2 mesh, from just under the gap, before any shift.

```
  frequency dependent IMAGINARY DIELECTRIC FUNCTION (independent particle, no local field effects) density-density
     E(ev)      X         Y         Z        XY        YZ        ZX
    2.100000    0.000000    0.000000    0.000000    0.000000    0.000000    0.000000
    2.200000    0.000000    0.000000    0.000000    0.000000    0.000000    0.000000
    2.300000    0.000000    0.000000    0.000000    0.000000    0.000000    0.000000
    2.400000    0.138827    0.782441    0.012313   -0.125413    0.012753   -0.038557
    2.500000    0.210373    1.090036    0.031729   -0.265248    0.039155   -0.072236
    2.600000    0.140509    0.404127    0.036195   -0.151562    0.047613   -0.067788
    2.700000    0.000000    0.000000    0.000000    0.000000    0.000000    0.000000
    2.800000    0.000420    0.001442    0.000505   -0.000106   -0.000406   -0.000114
    2.900000    0.181713    0.244533    0.082914    0.084572   -0.084200   -0.076466
    3.000000    0.127297    0.130761    0.400395   -0.083768    0.110456   -0.092260
    3.100000    0.053362    0.080063    0.061471   -0.042481   -0.001359   -0.002921
    3.200000    0.000000    0.000000    0.000000    0.000000    0.000000    0.000000
    3.300000    0.000000    0.000000    0.000000    0.000000    0.000000    0.000000
    3.400000    2.869013    0.436659    1.268275   -0.001348    0.025213    1.335647
    3.500000    0.299521    0.412071    0.178000   -0.284585   -0.139148    0.068217
    3.600000    0.763110    0.360700    3.289038   -0.411572    0.875731   -1.370187
    3.700000    0.546986    0.159448    1.035082   -0.255896    0.310620   -0.650277
    3.800000    0.484593    0.529344    0.398136   -0.260529    0.043037   -0.092241
    3.900000    1.130841    1.683558    0.842394   -0.276220    0.014812    0.092051
    4.000000    1.340028    1.808600    2.197784   -0.258640    0.762193    0.202437
    4.100000    2.127158    2.910964    1.196552   -0.337094    0.312457    0.264554
    4.200000    1.572238    1.421171    1.964459   -0.179068   -0.060711    0.460230
    4.300000    0.946197    0.885847    1.237210    0.222481   -0.200592    0.189979
    4.400000    0.850199    0.989816    1.085036    0.034677    0.080297    0.199531
    4.500000    1.008075    1.414986    0.979477   -0.188805   -0.034918    0.295306
    4.600000    1.199992    1.086990    1.223386    0.209799   -0.046705    0.190918
    4.700000    0.970340    1.236178    1.163246   -0.061020    0.225176    0.208762
    4.800000    1.204160    0.812680    0.956431    0.165191    0.256660    0.191498
    4.900000    1.420960    1.199157    1.275590   -0.127531    0.377088   -0.257785
    5.000000    2.833157    0.988453    1.637744   -0.558802    0.393916   -0.455245
    5.100000    4.509229    2.466150    3.932839   -0.877780    0.618686   -1.697530
    5.200000    1.321226    0.943704    2.213225   -0.540656   -0.133349   -0.276934
    5.300000    1.237830    0.877710    2.929664   -0.578341    0.099201   -0.575827
    5.400000    7.854757    4.051888    4.819388    3.687181    1.469027    1.734760
    5.500000    3.052192    1.321778    3.510145   -0.314486    0.595468   -0.472855
    5.600000    4.839877    1.434523    2.500372   -0.610720    0.348185   -0.438972
    5.700000    2.735403    1.361659    1.362594   -0.581127    0.234703   -0.534817
    5.800000    2.923503    1.575640    1.529487   -0.080268    0.158481   -0.631326
    5.900000    2.141364    1.522637    1.307666    0.138391    0.221857   -0.132020
    6.000000    2.372097    1.453221    4.440378   -0.405179    0.884114   -1.973641
    6.100000    2.144378    2.010762    2.899478   -0.224724    0.415689   -0.768617
    6.200000    2.226381    3.414477    3.609973   -0.779181    1.649509   -0.895201
    6.300000    1.771677    3.862570    3.426530   -0.615148    1.825848   -0.888372
    6.400000    2.355770    2.301860    2.140667    0.545767   -0.207015    0.521397
    6.500000    1.360766    2.201507    2.198298    0.318026   -0.145694    0.252877
    6.600000    1.487092    1.948585    2.312135    0.211893   -0.823726   -0.197277
    6.700000    2.794116    4.979599    3.151126   -1.363333   -2.106825    1.211465
    6.800000    1.822853    5.944084    4.415140   -1.080969   -3.705602    1.062877
    6.900000    1.439687    1.484353    1.544488    0.004547    0.264945    0.426624
    7.000000    1.523037    1.608026    1.737838    0.238136    0.368111    0.259513
    7.100000    1.286251    1.932502    1.781679    0.063387    0.275485    0.142201
    7.200000    1.495592    2.007954    1.624855   -0.073910    0.162026   -0.145606
    7.300000    1.818164    1.685359    1.583117   -0.301419   -0.138625   -0.212725
    7.400000    1.634508    1.829551    1.694670   -0.311288   -0.302170   -0.072790
    7.500000    1.355726    1.680553    1.669643   -0.156627   -0.125586   -0.157977
    7.600000    1.316572    2.157065    1.575284   -0.369209   -0.031049   -0.231571
    7.700000    1.646005    1.967452    2.147189   -0.456784   -0.038063   -0.038492
    7.800000    1.137707    1.421138    1.129543    0.053088    0.077730   -0.133727
    7.900000    1.647092    1.867150    1.480963    0.227888    0.199544   -0.140142
    8.000000    1.501771    1.338958    1.443489    0.104971   -0.071046   -0.174355
    8.100000    1.443601    1.029570    1.217300    0.081043   -0.044557   -0.307611
    8.200000    3.063970    1.631134    1.240048   -0.415985   -0.070976   -0.014280
    8.300000    1.401501    1.232710    1.066485   -0.059625    0.127238   -0.236172
    8.400000    1.355689    1.042103    1.628586    0.010096   -0.004452   -0.228767
    8.500000    1.716991    1.553137    1.904618    0.060838   -0.100645   -0.208379
    8.600000    1.894083    1.313623    2.276690    0.366306   -0.458478   -0.529981
    8.700000    1.631907    1.263688    1.707374    0.074838   -0.024194   -0.320771
    8.800000    1.904595    1.480614    2.291086    0.111524   -0.082088   -0.464014
    8.900000    1.480068    1.602238    1.757303   -0.003083    0.061888    0.066712
    9.000000    1.686707    2.011416    1.608084   -0.098387    0.042075   -0.050652
    9.100000    2.311917    1.766661    1.877866   -0.065701   -0.106136    0.195843
    9.200000    1.425658    1.784971    1.792105   -0.145764   -0.140054   -0.078429
    9.300000    1.641418    1.806512    1.414653   -0.017902   -0.048973   -0.043488
    9.400000    1.666889    1.562826    1.523441   -0.116769    0.022584   -0.066494
    9.500000    1.914715    1.921269    1.328247   -0.275325    0.008404   -0.124920
    9.600000    1.889530    1.775928    1.739259   -0.322161    0.057660   -0.003273
    9.700000    1.770751    1.699763    1.747252   -0.248727    0.080679   -0.157476
    9.800000    1.575343    1.634190    1.493237   -0.211372    0.047063   -0.087362
    9.900000    2.032770    2.154292    1.651778   -0.189713   -0.171889   -0.022249
   10.000000    1.967352    2.060908    1.779275    0.031263    0.003742   -0.078635
   10.100000    2.243759    2.425738    2.417282   -0.316350    0.019379    0.112544
   10.200000    2.049543    2.208510    2.096289   -0.026297    0.026576   -0.072062
   10.300000    1.951333    2.033799    2.197865    0.072998    0.058935    0.110162
   10.400000    2.229845    2.329519    2.205594    0.066231    0.251998   -0.016191
   10.500000    2.234417    2.197467    2.451995    0.115932    0.241400   -0.054591
   10.600000    3.107528    2.362596    2.800977    0.081058   -0.058225    0.054547
   10.700000    2.907746    2.877190    2.873547    0.394359   -0.160499    0.002229
   10.800000    2.709242    2.621372    3.049400    0.132283   -0.068296    0.149937
   10.900000    2.923916    2.682591    3.080014    0.144099    0.050292    0.293926
   11.000000    2.339878    2.546927    3.069595    0.055005   -0.066675    0.078863
   11.100000    2.367713    2.447063    2.827929    0.119101    0.026467   -0.095854
   11.200000    2.143137    1.882227    2.606994   -0.050226    0.062574    0.074516
   11.300000    2.431504    2.204045    2.824582    0.039896    0.086342   -0.101228
   11.400000    2.560986    2.115134    2.338543   -0.009112    0.072818   -0.286555
   11.500000    2.358464    2.015953    2.167747    0.015453    0.019097   -0.075017
   11.600000    2.039497    1.989744    2.206963   -0.014161   -0.056974    0.080597
   11.700000    2.188654    2.055443    2.135691    0.036285    0.092932   -0.115439
   11.800000    2.079707    1.929210    1.727893    0.081055   -0.008589   -0.040647
   11.900000    2.441535    2.569777    2.022557    0.011273   -0.019285   -0.090569
   12.000000    2.270665    2.515143    2.215699   -0.161580   -0.209619    0.184681
   12.100000    2.446319    1.746924    1.566764    0.195398    0.031044   -0.149438
   12.200000    1.857327    1.876408    1.864570    0.182781    0.152475   -0.151788
   12.300000    1.768679    2.001867    1.837592    0.031953    0.095926    0.088363
   12.500000    3.525269    4.784916    3.568777    0.561529    1.612414    0.617522
   13.000000    1.951950    2.143635    2.250651   -0.196878   -0.077754   -0.020499
   13.500000    2.154710    2.022672    1.984424    0.085870    0.122152    0.028178
   14.000000    1.770739    1.815282    1.646954    0.106869    0.199940    0.052718
   14.500000    1.782027    1.559084    1.420702   -0.039279   -0.029539    0.114102
   15.000000    1.411144    1.383777    1.524286    0.019323   -0.093223    0.123819
   15.500000    1.294113    1.380354    1.359432    0.023061   -0.044830    0.031599
   16.000000    1.477617    1.692750    1.460152    0.052274   -0.066066   -0.013743
   16.500000    2.135447    1.872672    1.640668    0.065625    0.098135   -0.063846
   17.000000    1.901468    1.920799    1.781413    0.073098    0.016764   -0.002295
   17.500000    1.937082    2.037428    2.082288   -0.106463    0.053182    0.123699
   18.000000    1.948366    1.688387    1.840231   -0.087787   -0.019349    0.039841
   18.500000    1.651634    1.520555    1.752345   -0.056644   -0.014776    0.057787
   19.000000    1.522833    1.508377    1.676946    0.013257   -0.093222    0.073807
   19.500000    1.314055    1.318552    1.287946    0.091777   -0.030531    0.091905
   20.000000    1.130116    1.176710    1.204483    0.052881    0.000393    0.071945
   20.500000    1.063301    1.161210    1.129374    0.039682    0.017512    0.031795
   21.000000    0.920834    0.992202    0.947465    0.005806    0.021945    0.028103
   21.500000    0.919188    0.957391    0.922200   -0.000877    0.009655    0.001082
   22.000000    0.814997    0.816417    0.799282   -0.020342    0.026176   -0.018289
   22.500000    0.812205    0.800385    0.767143    0.030637    0.025410    0.027789
   23.000000    0.719258    0.730905    0.733400   -0.007048   -0.020859   -0.008977
   23.500000    0.726532    0.807039    0.717484    0.047935    0.010540    0.009936
   24.000000    0.659448    0.680803    0.666974    0.022623    0.003322   -0.019401
```

Every transition under 30 eV was moved up by the 0.939 eV that brings the gap to HSE06's, with its dipole kept, and ε₁ was found again. That takes the mean static permittivity from 3.28 to 3.04, with principal values from 2.92 to 3.20.

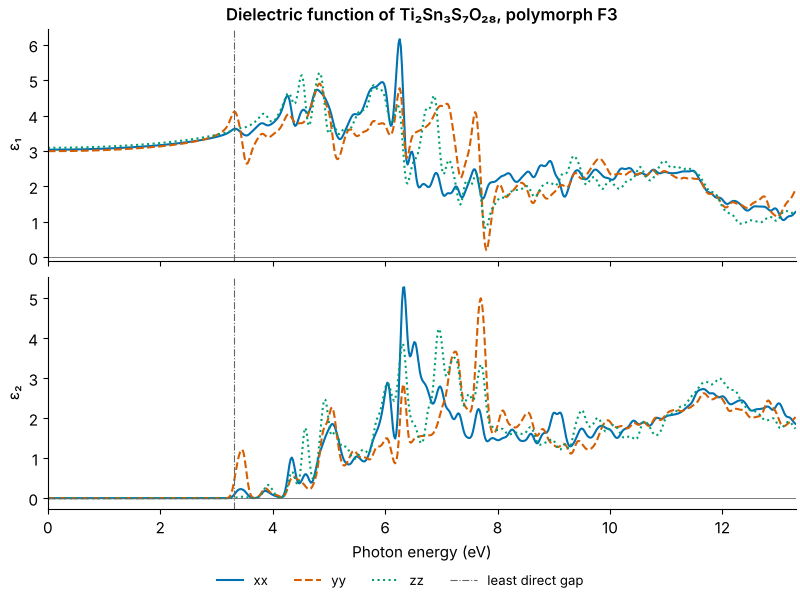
The real (top) and imaginary (bottom) diagonal parts of the dielectric tensor from independent transitions in r²SCAN+rVV10, moved up by 0.94 eV to HSE06's gap, smoothed by 0.05 eV.

The table gives the tensor that results, in the axes above, each value as a mean over 0.02 eV. The complex index is n + ik = √ε, the absorption coefficient is α = 4πk/λ, and the reflectance face on is |(√ε − 1)/(√ε + 1)|². In the table n, k and α are those of the mean of the tensor's diagonal, and R is the mean over its three principal polarisations.

| Energy (eV) | ε₁ xx | ε₁ yy | ε₁ zz | ε₁ xy | ε₁ xz | ε₁ yz | ε₂ xx | ε₂ yy | ε₂ zz | ε₂ xy | ε₂ xz | ε₂ yz | n | k | α (1/µm) | R (%) |
| --- | --- | --- | --- | --- | --- | --- | --- | --- | --- | --- | --- | --- | --- | --- | --- | --- |
| 0.0 | 3.04 | 3.00 | 3.09 | -0.09 | -0.08 | 0.06 | 0.00 | 0.00 | 0.00 | 0.00 | 0.00 | 0.00 | 1.744 | 0.000 | 0.00 | 7.3 |
| 0.5 | 3.04 | 3.00 | 3.10 | -0.09 | -0.08 | 0.06 | 0.00 | 0.00 | 0.00 | 0.00 | 0.00 | 0.00 | 1.746 | 0.000 | 0.00 | 7.4 |
| 1.0 | 3.07 | 3.03 | 3.12 | -0.10 | -0.08 | 0.06 | 0.00 | 0.00 | 0.00 | 0.00 | 0.00 | 0.00 | 1.753 | 0.000 | 0.00 | 7.5 |
| 1.5 | 3.11 | 3.07 | 3.16 | -0.10 | -0.08 | 0.07 | 0.00 | 0.00 | 0.00 | 0.00 | 0.00 | 0.00 | 1.764 | 0.000 | 0.00 | 7.6 |
| 2.0 | 3.17 | 3.13 | 3.23 | -0.11 | -0.09 | 0.07 | 0.00 | 0.00 | 0.00 | 0.00 | 0.00 | 0.00 | 1.782 | 0.000 | 0.00 | 7.9 |
| 2.4 | 3.23 | 3.21 | 3.30 | -0.12 | -0.09 | 0.08 | 0.00 | 0.00 | 0.00 | 0.00 | 0.00 | 0.00 | 1.802 | 0.000 | 0.00 | 8.2 |
| 2.5 | 3.25 | 3.24 | 3.32 | -0.13 | -0.10 | 0.08 | 0.00 | 0.00 | 0.00 | 0.00 | 0.00 | 0.00 | 1.808 | 0.000 | 0.00 | 8.3 |
| 2.6 | 3.28 | 3.26 | 3.34 | -0.13 | -0.10 | 0.08 | 0.00 | 0.00 | 0.00 | 0.00 | 0.00 | 0.00 | 1.815 | 0.000 | 0.00 | 8.4 |
| 2.7 | 3.30 | 3.30 | 3.37 | -0.14 | -0.10 | 0.08 | 0.00 | 0.00 | 0.00 | 0.00 | 0.00 | 0.00 | 1.823 | 0.000 | 0.00 | 8.5 |
| 2.8 | 3.33 | 3.34 | 3.39 | -0.14 | -0.10 | 0.08 | 0.00 | 0.00 | 0.00 | 0.00 | 0.00 | 0.00 | 1.831 | 0.000 | 0.00 | 8.6 |
| 2.9 | 3.36 | 3.38 | 3.42 | -0.15 | -0.11 | 0.09 | 0.00 | 0.00 | 0.00 | 0.00 | 0.00 | 0.00 | 1.841 | 0.000 | 0.00 | 8.8 |
| 3.0 | 3.40 | 3.45 | 3.46 | -0.17 | -0.11 | 0.09 | 0.00 | 0.00 | 0.00 | 0.00 | 0.00 | 0.00 | 1.853 | 0.000 | 0.00 | 8.9 |
| 3.1 | 3.44 | 3.54 | 3.49 | -0.18 | -0.12 | 0.10 | 0.00 | 0.00 | 0.00 | 0.00 | 0.00 | 0.00 | 1.868 | 0.000 | 0.00 | 9.2 |
| 3.2 | 3.50 | 3.69 | 3.54 | -0.22 | -0.13 | 0.10 | 0.00 | 0.00 | 0.00 | 0.00 | 0.00 | 0.00 | 1.891 | 0.000 | 0.00 | 9.5 |
| 3.3 | 3.64 | 4.25 | 3.59 | -0.32 | -0.16 | 0.12 | 0.00 | 0.00 | 0.00 | 0.00 | 0.00 | 0.00 | 1.956 | 0.000 | 0.00 | 10.4 |
| 3.4 | 3.55 | 3.70 | 3.64 | -0.27 | -0.14 | 0.13 | 0.27 | 1.07 | 0.03 | -0.24 | -0.08 | 0.03 | 1.909 | 0.120 | 4.12 | 10.1 |
| 3.5 | 3.40 | 2.00 | 3.66 | 0.16 | -0.07 | 0.07 | 0.21 | 1.01 | 0.05 | -0.29 | -0.09 | 0.07 | 1.742 | 0.121 | 4.28 | 8.1 |
| 3.6 | 3.51 | 2.93 | 3.73 | -0.02 | -0.08 | 0.08 | 0.00 | 0.00 | 0.00 | 0.00 | 0.00 | 0.00 | 1.841 | 0.000 | 0.00 | 8.7 |
| 3.7 | 3.65 | 3.26 | 3.83 | -0.10 | -0.12 | 0.10 | 0.00 | 0.00 | 0.00 | 0.00 | 0.00 | 0.00 | 1.892 | 0.000 | 0.00 | 9.5 |
| 3.8 | 3.87 | 3.57 | 4.03 | -0.14 | -0.20 | 0.11 | 0.11 | 0.10 | 0.03 | 0.00 | -0.04 | -0.03 | 1.956 | 0.021 | 0.80 | 10.4 |
| 3.9 | 3.66 | 3.31 | 3.98 | -0.15 | -0.02 | 0.12 | 0.17 | 0.29 | 0.43 | -0.14 | -0.17 | 0.17 | 1.912 | 0.077 | 3.05 | 9.9 |
| 4.0 | 3.77 | 3.46 | 3.76 | -0.15 | -0.01 | 0.03 | 0.08 | 0.09 | 0.20 | -0.05 | -0.01 | 0.00 | 1.914 | 0.033 | 1.32 | 9.8 |
| 4.1 | 3.93 | 3.54 | 4.03 | -0.17 | -0.04 | 0.09 | 0.03 | 0.08 | 0.01 | -0.03 | 0.00 | -0.01 | 1.958 | 0.010 | 0.40 | 10.5 |
| 4.2 | 4.26 | 3.81 | 4.34 | -0.29 | -0.02 | 0.10 | 0.00 | 0.00 | 0.00 | 0.00 | 0.00 | 0.00 | 2.034 | 0.000 | 0.00 | 11.6 |
| 4.3 | 4.47 | 3.99 | 4.63 | -0.29 | 0.05 | 0.00 | 1.27 | 0.88 | 0.86 | -0.57 | 0.31 | 0.06 | 2.103 | 0.239 | 10.41 | 13.2 |
| 4.4 | 3.43 | 3.64 | 4.04 | -0.10 | -0.60 | 0.43 | 0.28 | 0.41 | 0.23 | -0.28 | 0.09 | -0.17 | 1.926 | 0.079 | 3.54 | 10.1 |
| 4.5 | 4.08 | 3.68 | 5.26 | -0.08 | -0.80 | 0.62 | 0.48 | 0.98 | 0.13 | -0.60 | 0.15 | -0.19 | 2.087 | 0.127 | 5.80 | 12.7 |
| 4.6 | 4.08 | 3.87 | 3.57 | -0.02 | 0.14 | -0.02 | 0.95 | 0.31 | 2.72 | -0.50 | -1.46 | 0.82 | 1.988 | 0.334 | 15.56 | 13.8 |
| 4.7 | 4.42 | 4.38 | 4.07 | -0.15 | 0.32 | 0.05 | 0.18 | 0.15 | 0.14 | -0.08 | -0.04 | 0.00 | 2.071 | 0.038 | 1.82 | 12.2 |
| 4.8 | 4.77 | 4.76 | 5.02 | -0.12 | 0.35 | 0.09 | 1.31 | 0.58 | 1.63 | -0.51 | 0.33 | -0.06 | 2.217 | 0.265 | 12.88 | 15.0 |
| 4.9 | 4.48 | 4.20 | 3.79 | 0.23 | -0.24 | 0.84 | 1.29 | 2.10 | 1.91 | -0.32 | 0.33 | 0.34 | 2.082 | 0.424 | 21.07 | 14.1 |
| 5.0 | 3.96 | 4.23 | 3.09 | -0.12 | -0.08 | 0.02 | 1.23 | 1.59 | 0.69 | -0.52 | -0.02 | 0.17 | 1.962 | 0.298 | 15.12 | 11.4 |
| 5.1 | 3.52 | 2.77 | 4.05 | 0.40 | 0.01 | -0.14 | 1.81 | 2.24 | 1.90 | -0.58 | 0.41 | 0.19 | 1.927 | 0.515 | 26.62 | 13.3 |
| 5.2 | 3.04 | 2.80 | 3.28 | 0.23 | -0.38 | -0.06 | 1.29 | 0.95 | 1.53 | 0.36 | 0.06 | -0.19 | 1.778 | 0.353 | 18.60 | 9.3 |
| 5.3 | 3.66 | 3.54 | 3.80 | -0.05 | -0.27 | 0.15 | 0.96 | 0.88 | 1.67 | 0.20 | 0.12 | -0.12 | 1.938 | 0.301 | 16.19 | 11.2 |
| 5.4 | 4.00 | 3.68 | 3.46 | -0.06 | -0.29 | 0.23 | 0.76 | 1.00 | 0.64 | -0.17 | 0.05 | 0.01 | 1.938 | 0.207 | 11.33 | 10.6 |
| 5.5 | 3.92 | 3.35 | 3.97 | 0.15 | -0.44 | 0.33 | 0.93 | 0.89 | 0.83 | 0.12 | 0.16 | -0.02 | 1.949 | 0.227 | 12.68 | 10.9 |
| 5.6 | 4.20 | 3.53 | 4.01 | -0.24 | -0.52 | 0.38 | 0.75 | 0.91 | 1.39 | 0.16 | 0.14 | 0.23 | 1.994 | 0.255 | 14.48 | 11.7 |
| 5.7 | 4.60 | 3.39 | 4.04 | -0.04 | -0.55 | 0.40 | 1.04 | 1.04 | 1.14 | -0.06 | -0.01 | 0.21 | 2.021 | 0.266 | 15.39 | 12.0 |
| 5.8 | 4.92 | 4.17 | 5.59 | -0.57 | -1.34 | 1.03 | 1.32 | 0.93 | 1.73 | 0.04 | -0.15 | 0.63 | 2.232 | 0.297 | 17.49 | 14.8 |
| 5.9 | 4.83 | 3.65 | 4.60 | -0.23 | -0.73 | -0.04 | 1.72 | 1.35 | 2.33 | -0.38 | -0.51 | 1.01 | 2.131 | 0.423 | 25.28 | 14.6 |
| 6.0 | 5.06 | 3.83 | 4.38 | -0.28 | -0.14 | -0.35 | 2.02 | 1.13 | 2.69 | -0.34 | -1.35 | 0.44 | 2.151 | 0.452 | 27.49 | 15.4 |
| 6.1 | 2.80 | 3.24 | 3.49 | 0.67 | 0.65 | -0.35 | 2.28 | 1.30 | 3.27 | -0.74 | -0.76 | -0.22 | 1.882 | 0.607 | 37.50 | 14.5 |
| 6.2 | 5.00 | 4.13 | 4.40 | 0.79 | 0.31 | 0.11 | 1.12 | 0.68 | 2.78 | -0.28 | -0.26 | -0.11 | 2.153 | 0.355 | 22.29 | 14.9 |
| 6.3 | 8.05 | 6.35 | 4.87 | 3.00 | 1.63 | 1.16 | 6.55 | 4.88 | 3.89 | 3.01 | 1.47 | 1.31 | 2.705 | 0.944 | 60.28 | 23.7 |
| 6.4 | 2.12 | 2.55 | 1.47 | -1.41 | -0.78 | -0.18 | 3.01 | 0.93 | 1.59 | 0.08 | 0.30 | 0.15 | 1.550 | 0.595 | 38.58 | 11.9 |
| 6.5 | 3.73 | 3.48 | 3.15 | -0.84 | -0.68 | 0.06 | 3.04 | 1.49 | 1.48 | 0.08 | 0.06 | 0.15 | 1.929 | 0.519 | 34.20 | 12.9 |
| 6.6 | 1.75 | 3.48 | 2.98 | -0.15 | -0.87 | 0.15 | 2.60 | 1.55 | 1.23 | -0.52 | -0.26 | 0.23 | 1.734 | 0.517 | 34.57 | 11.2 |
| 6.7 | 1.98 | 3.54 | 4.07 | 0.13 | -0.76 | -0.03 | 2.82 | 1.48 | 1.36 | -0.10 | -0.52 | 0.28 | 1.860 | 0.508 | 34.47 | 12.6 |
| 6.8 | 1.73 | 3.65 | 2.86 | -0.26 | 0.06 | 0.29 | 2.40 | 1.50 | 2.61 | 0.32 | -0.72 | 0.13 | 1.768 | 0.615 | 42.36 | 12.8 |
| 6.9 | 2.53 | 3.95 | 4.94 | -0.55 | -1.09 | 0.64 | 2.84 | 2.02 | 4.88 | -0.43 | -1.50 | 0.84 | 2.098 | 0.773 | 54.09 | 16.9 |
| 7.0 | 1.75 | 4.27 | 2.21 | 0.11 | 1.16 | -0.37 | 3.09 | 2.12 | 4.58 | -0.80 | -2.26 | 1.44 | 1.872 | 0.872 | 61.86 | 18.8 |
| 7.1 | 2.43 | 4.75 | 3.25 | -0.49 | 0.44 | 0.50 | 1.83 | 1.99 | 2.48 | 0.12 | -0.05 | 0.08 | 1.942 | 0.541 | 38.94 | 13.6 |
| 7.2 | 1.68 | 3.53 | 2.49 | -0.03 | 0.67 | -0.47 | 1.78 | 3.60 | 3.52 | -0.59 | -0.78 | 1.91 | 1.801 | 0.823 | 60.08 | 15.7 |
| 7.3 | 2.15 | 2.33 | 1.42 | 0.80 | 1.58 | -2.47 | 2.59 | 5.10 | 4.78 | -0.83 | -0.99 | 2.39 | 1.812 | 1.148 | 84.93 | 23.8 |
| 7.4 | 1.76 | 2.82 | 2.14 | 0.15 | 0.69 | -1.78 | 1.29 | 2.01 | 1.72 | 0.17 | 0.29 | -0.05 | 1.587 | 0.527 | 39.52 | 11.5 |
| 7.5 | 1.98 | 2.77 | 1.78 | -0.16 | 0.83 | -1.60 | 1.40 | 2.10 | 2.67 | 0.26 | -0.34 | -0.78 | 1.608 | 0.640 | 48.63 | 12.7 |
| 7.6 | 2.76 | 4.73 | 2.49 | -1.25 | 1.24 | -1.78 | 1.82 | 2.67 | 2.15 | -0.19 | 0.55 | -0.99 | 1.913 | 0.580 | 44.64 | 12.9 |
| 7.7 | 1.60 | 2.41 | 2.17 | 0.60 | -0.02 | -0.51 | 2.19 | 5.12 | 3.29 | -1.50 | 1.16 | -2.68 | 1.754 | 1.008 | 78.70 | 16.0 |
| 7.8 | 2.01 | -0.82 | 0.44 | 0.60 | -0.06 | 2.34 | 1.29 | 3.49 | 2.26 | 0.16 | 0.33 | -1.00 | 1.215 | 0.966 | 76.33 | 21.1 |
| 7.9 | 2.10 | 1.28 | 1.48 | 0.26 | -0.35 | 0.71 | 1.66 | 1.80 | 2.09 | 0.31 | 0.45 | 0.61 | 1.428 | 0.648 | 51.87 | 10.8 |
| 8.0 | 2.10 | 2.07 | 1.63 | 0.04 | -0.30 | 0.20 | 1.42 | 1.79 | 1.58 | 0.08 | 0.12 | 0.44 | 1.490 | 0.535 | 43.41 | 8.2 |
| 8.1 | 2.29 | 1.79 | 1.78 | -0.14 | -0.46 | -0.04 | 1.46 | 2.54 | 1.80 | -0.04 | 0.08 | 0.39 | 1.532 | 0.631 | 51.78 | 10.4 |
| 8.2 | 2.56 | 1.88 | 1.95 | -0.18 | -0.28 | -0.28 | 1.55 | 1.80 | 1.56 | -0.37 | -0.14 | -0.28 | 1.551 | 0.527 | 43.83 | 8.6 |
| 8.3 | 2.07 | 1.84 | 1.93 | 0.06 | -0.09 | -0.09 | 1.65 | 1.56 | 1.60 | -0.13 | -0.18 | -0.13 | 1.495 | 0.536 | 45.06 | 8.2 |
| 8.4 | 2.12 | 2.03 | 1.84 | 0.18 | -0.16 | 0.13 | 1.37 | 1.84 | 1.55 | -0.26 | -0.04 | -0.10 | 1.508 | 0.526 | 44.75 | 8.3 |
| 8.5 | 2.18 | 1.92 | 1.94 | 0.07 | -0.11 | 0.13 | 1.32 | 2.05 | 1.64 | -0.36 | -0.20 | 0.04 | 1.522 | 0.549 | 47.31 | 8.8 |
| 8.6 | 2.16 | 1.34 | 1.75 | 0.27 | -0.22 | 0.14 | 1.94 | 2.12 | 1.83 | -0.33 | 0.26 | -0.08 | 1.480 | 0.663 | 57.79 | 10.7 |
| 8.7 | 2.40 | 1.77 | 1.77 | 0.49 | -0.18 | 0.14 | 1.23 | 1.38 | 1.36 | -0.09 | -0.27 | 0.07 | 1.477 | 0.448 | 39.50 | 7.1 |
| 8.8 | 2.48 | 1.72 | 2.01 | 0.36 | -0.17 | 0.04 | 1.62 | 1.76 | 1.38 | 0.11 | -0.21 | 0.14 | 1.530 | 0.518 | 46.23 | 8.4 |
| 8.9 | 2.50 | 1.59 | 2.10 | 0.18 | -0.10 | -0.20 | 1.60 | 1.46 | 1.45 | 0.20 | -0.30 | 0.02 | 1.519 | 0.494 | 44.58 | 8.0 |
| 9.0 | 2.16 | 1.76 | 1.93 | 0.12 | 0.04 | -0.12 | 2.73 | 1.36 | 1.57 | 0.01 | -0.57 | 0.00 | 1.527 | 0.618 | 56.33 | 9.7 |
| 9.1 | 2.49 | 2.02 | 2.16 | -0.19 | 0.26 | 0.01 | 2.05 | 1.11 | 0.94 | 0.25 | -0.20 | -0.03 | 1.554 | 0.440 | 40.56 | 7.6 |
| 9.2 | 1.65 | 2.15 | 2.54 | 0.08 | -0.01 | 0.10 | 1.57 | 1.62 | 1.90 | -0.35 | -0.18 | 0.42 | 1.552 | 0.545 | 50.85 | 8.9 |
| 9.3 | 2.39 | 2.19 | 2.89 | 0.25 | -0.12 | -0.18 | 1.05 | 0.92 | 0.98 | 0.03 | -0.03 | 0.02 | 1.608 | 0.306 | 28.82 | 6.8 |
| 9.4 | 2.60 | 2.63 | 2.84 | 0.11 | -0.12 | -0.20 | 1.47 | 1.59 | 2.04 | -0.07 | -0.33 | -0.03 | 1.713 | 0.496 | 47.26 | 9.9 |
| 9.5 | 2.28 | 2.28 | 2.60 | 0.34 | -0.06 | -0.38 | 1.85 | 1.23 | 2.62 | 0.29 | -0.71 | -0.43 | 1.649 | 0.575 | 55.41 | 10.1 |
| 9.6 | 2.33 | 2.43 | 2.17 | -0.07 | 0.09 | 0.29 | 1.32 | 1.12 | 1.60 | 0.06 | -0.18 | -0.14 | 1.578 | 0.427 | 41.51 | 7.8 |
| 9.7 | 2.46 | 2.54 | 2.22 | -0.04 | 0.26 | 0.19 | 1.32 | 1.16 | 1.43 | -0.06 | -0.01 | 0.00 | 1.604 | 0.406 | 39.91 | 7.7 |
| 9.8 | 2.47 | 2.91 | 2.24 | -0.01 | 0.21 | 0.02 | 1.92 | 1.49 | 2.14 | -0.09 | -0.49 | 0.12 | 1.686 | 0.549 | 54.52 | 10.6 |
| 9.9 | 2.05 | 2.49 | 1.87 | -0.09 | 0.29 | 0.00 | 1.74 | 1.76 | 1.52 | -0.10 | 0.08 | 0.11 | 1.557 | 0.537 | 53.88 | 8.8 |
| 10.0 | 2.19 | 2.19 | 2.31 | -0.11 | 0.13 | -0.13 | 1.81 | 1.94 | 1.91 | -0.03 | 0.07 | -0.06 | 1.605 | 0.588 | 59.62 | 10.0 |
| 10.1 | 2.28 | 2.32 | 2.02 | -0.11 | 0.04 | -0.02 | 1.46 | 1.75 | 1.75 | -0.01 | -0.04 | 0.00 | 1.575 | 0.525 | 53.76 | 8.8 |
| 10.2 | 2.68 | 2.38 | 1.83 | 0.05 | 0.10 | 0.06 | 1.81 | 1.85 | 1.53 | -0.10 | -0.08 | 0.07 | 1.608 | 0.537 | 55.54 | 9.3 |
| 10.3 | 2.46 | 2.30 | 2.18 | -0.06 | 0.08 | -0.03 | 1.72 | 1.67 | 1.53 | -0.17 | -0.08 | -0.01 | 1.605 | 0.511 | 53.35 | 8.9 |
| 10.4 | 2.55 | 2.49 | 2.22 | -0.05 | 0.05 | -0.01 | 1.94 | 1.89 | 1.47 | -0.20 | -0.19 | 0.00 | 1.645 | 0.536 | 56.50 | 9.6 |
| 10.5 | 2.27 | 2.25 | 2.56 | 0.04 | 0.11 | 0.02 | 1.65 | 1.64 | 1.31 | -0.18 | -0.01 | 0.02 | 1.609 | 0.477 | 50.79 | 8.6 |
| 10.6 | 2.44 | 2.30 | 2.42 | 0.10 | 0.04 | 0.01 | 2.04 | 2.16 | 2.21 | -0.22 | -0.38 | -0.18 | 1.672 | 0.640 | 68.79 | 11.5 |
| 10.7 | 2.31 | 2.31 | 2.18 | 0.14 | 0.18 | 0.01 | 1.76 | 1.82 | 1.92 | -0.24 | -0.22 | 0.11 | 1.610 | 0.570 | 61.77 | 9.9 |
| 10.8 | 2.51 | 2.47 | 2.33 | 0.23 | 0.25 | -0.03 | 2.15 | 2.08 | 1.49 | -0.37 | -0.02 | -0.13 | 1.662 | 0.573 | 62.73 | 10.5 |
| 10.9 | 2.33 | 2.35 | 2.65 | 0.31 | 0.13 | 0.16 | 1.96 | 1.73 | 1.60 | -0.11 | 0.03 | -0.11 | 1.651 | 0.533 | 58.93 | 9.9 |
| 11.0 | 2.48 | 2.41 | 2.80 | 0.18 | 0.19 | 0.07 | 2.06 | 1.91 | 2.02 | -0.11 | 0.07 | 0.04 | 1.704 | 0.586 | 65.34 | 11.0 |
| 11.1 | 2.48 | 2.44 | 2.64 | 0.33 | 0.03 | 0.04 | 2.18 | 2.23 | 2.12 | -0.06 | 0.03 | -0.01 | 1.710 | 0.636 | 71.50 | 11.8 |
| 11.2 | 2.41 | 2.30 | 2.65 | 0.32 | 0.21 | 0.10 | 2.20 | 2.34 | 2.27 | 0.07 | -0.04 | 0.10 | 1.702 | 0.667 | 75.72 | 12.2 |
| 11.3 | 2.41 | 2.29 | 2.34 | 0.19 | 0.02 | 0.07 | 2.21 | 2.11 | 2.43 | 0.04 | 0.03 | 0.20 | 1.673 | 0.672 | 76.99 | 11.9 |
| 11.4 | 2.38 | 2.18 | 2.61 | 0.23 | 0.12 | -0.03 | 2.49 | 2.24 | 2.65 | -0.01 | -0.05 | 0.20 | 1.706 | 0.721 | 83.28 | 13.0 |
| 11.5 | 2.46 | 2.10 | 2.34 | 0.22 | 0.14 | -0.29 | 2.36 | 2.31 | 2.60 | 0.06 | 0.04 | 0.09 | 1.680 | 0.722 | 84.14 | 12.9 |
| 11.6 | 2.24 | 2.36 | 2.50 | 0.26 | 0.04 | -0.10 | 2.68 | 2.50 | 2.98 | 0.22 | -0.05 | -0.05 | 1.728 | 0.787 | 92.47 | 14.2 |
| 11.7 | 1.89 | 1.88 | 2.23 | 0.00 | 0.32 | -0.01 | 2.68 | 2.57 | 2.84 | 0.26 | -0.08 | -0.10 | 1.636 | 0.825 | 97.78 | 14.3 |
| 11.8 | 2.01 | 1.91 | 1.87 | -0.03 | 0.22 | -0.06 | 2.45 | 2.27 | 2.63 | 0.22 | 0.03 | 0.04 | 1.589 | 0.772 | 92.29 | 12.9 |
| 11.9 | 1.70 | 1.88 | 1.90 | 0.05 | 0.04 | -0.05 | 2.42 | 2.58 | 2.86 | 0.12 | 0.10 | -0.08 | 1.585 | 0.827 | 99.78 | 13.9 |
| 12.0 | 1.76 | 1.59 | 1.42 | 0.04 | -0.07 | 0.06 | 2.69 | 2.35 | 2.91 | 0.20 | -0.08 | 0.09 | 1.529 | 0.867 | 105.43 | 14.4 |
| 12.1 | 1.36 | 1.27 | 1.13 | -0.06 | 0.07 | 0.05 | 2.36 | 2.04 | 2.69 | -0.01 | 0.03 | -0.09 | 1.401 | 0.842 | 103.31 | 13.4 |
| 12.2 | 1.52 | 1.36 | 1.14 | -0.02 | -0.07 | 0.03 | 2.28 | 2.12 | 2.51 | 0.03 | -0.06 | 0.10 | 1.415 | 0.814 | 100.64 | 12.9 |
| 12.3 | 1.53 | 1.37 | 0.78 | 0.11 | 0.00 | -0.02 | 2.39 | 2.10 | 2.40 | -0.09 | -0.13 | -0.02 | 1.384 | 0.829 | 103.37 | 13.3 |
| 12.4 | 1.27 | 1.33 | 0.83 | -0.03 | 0.17 | -0.06 | 2.38 | 2.29 | 2.38 | 0.10 | -0.14 | 0.04 | 1.371 | 0.857 | 107.76 | 13.9 |
| 12.5 | 1.29 | 1.50 | 1.14 | -0.05 | 0.18 | -0.03 | 2.19 | 2.09 | 2.35 | -0.01 | -0.07 | -0.12 | 1.392 | 0.793 | 100.45 | 12.4 |
| 12.6 | 1.38 | 1.55 | 1.01 | 0.12 | -0.03 | 0.07 | 2.16 | 2.00 | 2.05 | -0.05 | 0.05 | -0.04 | 1.371 | 0.754 | 96.30 | 11.6 |
| 12.7 | 1.40 | 1.65 | 0.87 | 0.12 | 0.05 | -0.02 | 2.37 | 2.14 | 2.14 | 0.05 | -0.01 | -0.03 | 1.393 | 0.796 | 102.44 | 12.7 |
| 12.8 | 1.39 | 1.63 | 1.10 | -0.02 | 0.08 | -0.03 | 2.41 | 2.90 | 1.93 | 0.03 | -0.02 | -0.17 | 1.440 | 0.837 | 108.61 | 13.4 |
| 12.9 | 1.32 | 1.34 | 1.16 | -0.10 | 0.24 | -0.03 | 2.01 | 2.15 | 2.06 | -0.01 | -0.02 | -0.13 | 1.362 | 0.761 | 99.56 | 11.6 |
| 13.0 | 1.25 | 1.05 | 0.96 | 0.29 | -0.17 | 0.27 | 2.69 | 1.95 | 1.70 | 0.08 | 0.05 | -0.02 | 1.316 | 0.802 | 105.72 | 12.6 |
| 13.1 | 0.88 | 1.44 | 1.29 | 0.05 | 0.05 | 0.17 | 2.09 | 1.79 | 1.88 | 0.05 | -0.19 | 0.08 | 1.316 | 0.728 | 96.71 | 10.9 |
| 13.2 | 1.11 | 1.68 | 1.19 | 0.05 | 0.20 | 0.06 | 2.31 | 2.07 | 2.03 | -0.18 | -0.04 | 0.04 | 1.386 | 0.771 | 103.21 | 12.0 |
| 13.3 | 1.35 | 2.04 | 1.42 | 0.00 | 0.08 | 0.09 | 1.82 | 2.15 | 1.69 | 0.05 | -0.01 | 0.04 | 1.428 | 0.660 | 88.92 | 9.9 |
| 13.5 | 0.86 | 0.93 | 1.08 | -0.01 | 0.11 | -0.02 | 2.10 | 2.43 | 2.07 | 0.07 | 0.06 | 0.15 | 1.295 | 0.849 | 116.22 | 13.5 |
| 14.0 | 1.38 | 1.10 | 1.13 | 0.13 | 0.00 | -0.15 | 2.04 | 2.13 | 2.24 | -0.07 | -0.09 | -0.24 | 1.352 | 0.790 | 112.05 | 12.2 |
| 14.5 | 1.10 | 0.86 | 0.91 | -0.01 | -0.11 | 0.01 | 2.07 | 2.16 | 1.82 | -0.02 | -0.02 | 0.08 | 1.263 | 0.799 | 117.43 | 12.3 |
| 15.0 | 0.59 | 0.66 | 0.65 | 0.08 | -0.03 | -0.28 | 1.66 | 1.68 | 1.61 | -0.03 | 0.01 | -0.05 | 1.095 | 0.753 | 114.52 | 11.9 |
| 15.5 | 0.61 | 0.65 | 0.66 | 0.08 | 0.02 | -0.10 | 1.48 | 1.49 | 1.29 | -0.03 | 0.03 | -0.01 | 1.048 | 0.676 | 106.27 | 9.9 |
| 16.0 | 0.93 | 1.04 | 0.93 | -0.03 | 0.08 | -0.10 | 1.45 | 1.37 | 1.43 | 0.01 | 0.07 | -0.05 | 1.157 | 0.612 | 99.31 | 8.0 |
| 16.5 | 0.98 | 1.15 | 1.12 | 0.03 | -0.06 | -0.04 | 1.45 | 1.51 | 1.43 | -0.06 | 0.03 | -0.10 | 1.205 | 0.607 | 101.59 | 7.9 |
| 17.0 | 1.37 | 1.07 | 1.15 | -0.02 | 0.01 | 0.07 | 1.43 | 1.62 | 1.46 | 0.07 | -0.03 | -0.09 | 1.249 | 0.603 | 103.88 | 7.9 |
| 17.5 | 1.09 | 1.13 | 1.12 | 0.05 | 0.04 | -0.04 | 2.09 | 1.82 | 1.67 | 0.08 | -0.13 | -0.01 | 1.280 | 0.726 | 128.79 | 10.6 |
| 18.0 | 0.75 | 0.94 | 0.97 | -0.04 | 0.08 | 0.03 | 2.04 | 2.03 | 2.07 | 0.00 | -0.03 | 0.06 | 1.250 | 0.821 | 149.74 | 12.9 |
| 18.5 | 0.55 | 0.33 | 0.63 | 0.04 | 0.04 | -0.11 | 1.78 | 1.75 | 1.80 | -0.01 | 0.01 | -0.04 | 1.084 | 0.819 | 153.58 | 13.7 |
| 19.0 | 0.10 | 0.34 | 0.36 | 0.07 | 0.03 | 0.00 | 1.94 | 1.81 | 1.98 | 0.00 | -0.02 | 0.03 | 1.048 | 0.910 | 175.26 | 16.6 |
| 19.5 | 0.25 | 0.35 | 0.16 | 0.04 | 0.08 | -0.02 | 1.73 | 1.69 | 1.65 | 0.00 | 0.01 | -0.03 | 0.991 | 0.853 | 168.63 | 15.6 |
| 20.0 | 0.07 | 0.17 | -0.09 | 0.10 | 0.06 | 0.06 | 1.42 | 1.43 | 1.59 | 0.05 | 0.05 | -0.09 | 0.875 | 0.846 | 171.46 | 17.4 |
| 20.5 | 0.06 | 0.15 | 0.04 | 0.00 | -0.01 | 0.02 | 1.47 | 1.44 | 1.39 | 0.09 | 0.07 | -0.04 | 0.873 | 0.821 | 170.62 | 16.5 |
| 21.0 | 0.06 | 0.06 | 0.04 | -0.01 | -0.02 | 0.06 | 1.11 | 1.24 | 1.20 | -0.01 | 0.04 | 0.04 | 0.789 | 0.753 | 160.23 | 16.3 |
| 21.5 | 0.18 | 0.16 | 0.05 | 0.00 | 0.00 | 0.02 | 1.01 | 1.01 | 0.97 | 0.03 | 0.04 | 0.04 | 0.754 | 0.661 | 144.13 | 14.3 |
| 22.0 | 0.25 | 0.20 | 0.19 | -0.17 | 0.05 | -0.06 | 1.03 | 1.16 | 0.90 | 0.00 | 0.05 | -0.01 | 0.795 | 0.649 | 144.67 | 13.0 |
| 22.5 | 0.12 | 0.08 | 0.13 | 0.03 | -0.01 | 0.02 | 0.86 | 0.88 | 0.87 | -0.02 | 0.01 | 0.04 | 0.703 | 0.621 | 141.56 | 14.4 |
| 23.0 | 0.16 | 0.16 | 0.13 | 0.03 | -0.01 | 0.00 | 0.81 | 0.85 | 0.82 | -0.01 | -0.01 | 0.02 | 0.702 | 0.588 | 137.03 | 13.4 |
| 23.5 | 0.21 | 0.24 | 0.24 | 0.01 | -0.01 | -0.01 | 0.68 | 0.73 | 0.69 | 0.00 | -0.02 | 0.02 | 0.696 | 0.502 | 119.60 | 11.0 |
| 24.0 | 0.22 | 0.24 | 0.23 | 0.04 | -0.01 | -0.02 | 0.72 | 0.71 | 0.73 | 0.00 | 0.01 | -0.02 | 0.702 | 0.511 | 124.37 | 11.1 |
| 24.5 | 0.24 | 0.24 | 0.30 | 0.01 | 0.00 | 0.00 | 0.72 | 0.70 | 0.66 | 0.02 | 0.04 | 0.01 | 0.710 | 0.490 | 121.66 | 10.3 |
| 25.0 | 0.20 | 0.24 | 0.25 | 0.00 | 0.02 | -0.01 | 0.67 | 0.70 | 0.76 | 0.01 | 0.01 | -0.01 | 0.699 | 0.508 | 128.80 | 11.2 |

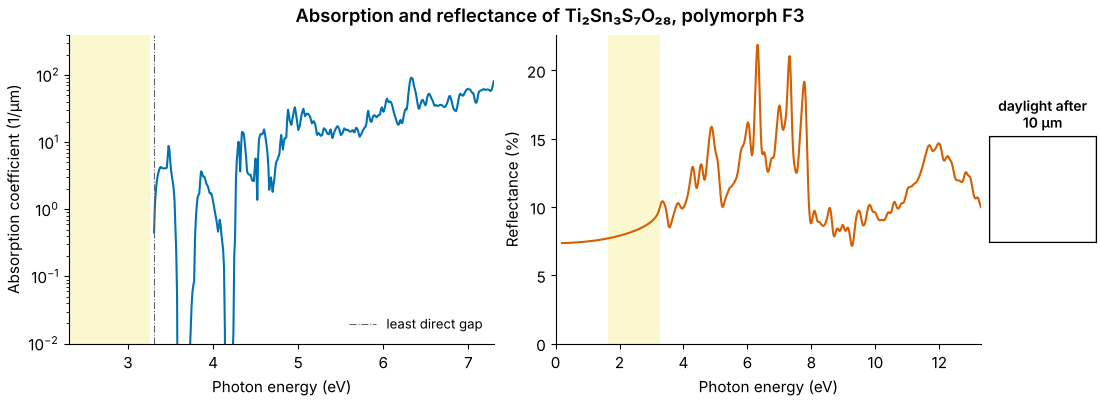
The absorption coefficient of the mean permittivity (left), and the reflectance face on as a mean over polarisations, smoothed by 0.05 eV (middle), moved up by 0.94 eV to HSE06's gap. Yellow marks the visible range. The square is the colour of daylight after 10 µm of the crystal, with no loss to reflection.

Daylight that has passed 10 µm of the crystal has the CIELAB coordinates L* 100, a* 0, b* 0, which is colourless. With no shift it has L* 93, a* 17, b* 25, which is orange. Daylight and the eye are the CIE's standards, D65 and the observer of 1931. Excitons, which are left out, absorb below the gap, and so could colour it.

These are the most prominent peaks of the mean ε₂ between bands below 13 eV, after smoothing by 0.1 eV. The shares are those of the transitions within 0.25 eV of each, by the shells on which they start and end.

| Energy (eV) | ε₂ | Largest shares |
| --- | --- | --- |
| 3.44 | 0.35 | O p → Ti d 40%, Sn s → Ti d 28% and Sn p → Ti d 9% |
| 5.00 | 1.80 | O p → Ti d 68% and O p → O p 17% |
| 6.34 | 3.04 | O p → Ti d 42%, O p → O p 15% and O p → Sn p 11% |
| 7.20 | 2.89 | O p → Ti d 37%, O p → Sn p 15% and O p → O p 13% |
| 7.68 | 2.89 | O p → Ti d 27%, O p → Sn p 20% and O p → O p 14% |
| 11.70 | 2.69 | O p → O p 37%, O p → S p 14% and O p → Sn p 12% |

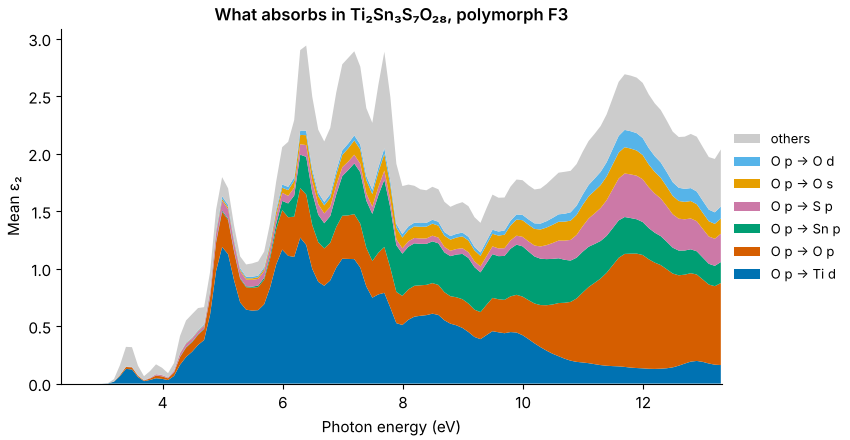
The mean ε₂, moved up by 0.94 eV to HSE06's gap, smoothed by 0.1 eV and split by the shells on which its transitions start and end. The shares are those at the coarser mesh's points, by the states' weights in the atoms' spheres.

#### Energy loss and films

A fast electron loses energy in proportion to −Im(1/ε), which peaks at a plasmon, where ε₁ passes through zero. A peak at which ε₁ stays far from zero comes from transitions between bands, and the main plasmon can lie above the range shown. Local fields, which are left out, move such peaks, and transitions above 30 eV count here only by their static part. The curve is highest near the end of its range, and isn't reliable there, since local fields can damp such a rise strongly and the calculated bands are running out.

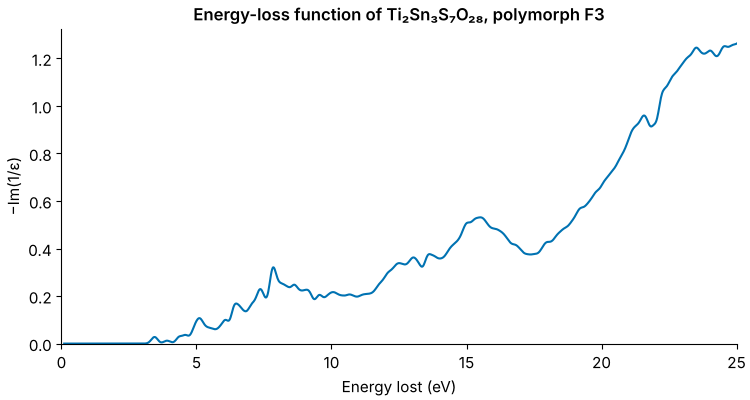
The loss function of the mean permittivity, as fast electrons would see it at small angles, moved up by 0.94 eV to HSE06's gap, smoothed by 0.1 eV.

| Peak (eV) | −Im(1/ε) | ε₁ there | ε₂ there |
| --- | --- | --- | --- |
| 7.84 | 0.32 | 1.27 | 1.51 |
| 15.52 | 0.53 | 0.80 | 1.29 |

A free-standing film of thickness d passes the share |(1 − r²) e^(iδ) / (1 − r² e^(2iδ))|² of the light, with r = (√ε − 1)/(√ε + 1) and δ = 2π √ε d/λ. The table gives it in %, for the mean permittivity.

| Wavelength (nm) | 50 nm | 200 nm | 1000 nm |
| --- | --- | --- | --- |
| 193 | 18.6 | 0.2 | 0.0 |
| 248 | 39.7 | 3.7 | 0.0 |
| 355 | 55.2 | 24.7 | 0.1 |
| 405 | 69.8 | 90.6 | 87.4 |
| 486 | 74.8 | 71.6 | 72.0 |
| 589 | 80.0 | 87.3 | 98.5 |
| 656 | 82.7 | 97.6 | 74.4 |
| 1064 | 92.0 | 78.7 | 81.3 |
| 1550 | 96.0 | 74.7 | 84.6 |
| 2500 | 98.4 | 83.1 | 76.4 |

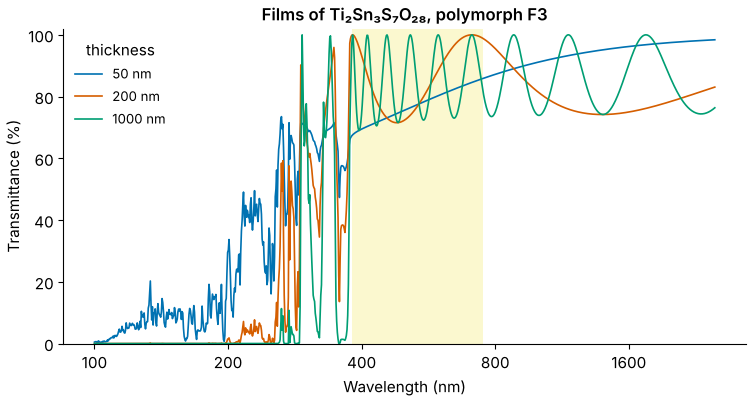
The transmittance of free-standing films of fine grains, with their interference fringes, moved up by 0.94 eV to HSE06's gap. Yellow marks the visible range.

#### Refractive index

Under the gap the principal indices are the roots of the tensor's eigenvalues, and the birefringence is the greatest less the least. The lattice's part, which lowers the index in the infrared, is left out.

| Wavelength (nm) | Least | Middle | Greatest | Mean | Birefringence |
| --- | --- | --- | --- | --- | --- |
| 405 | 1.809 | 1.844 | 1.930 | 1.861 | 0.121 |
| 486 | 1.769 | 1.798 | 1.867 | 1.811 | 0.099 |
| 589 | 1.747 | 1.773 | 1.838 | 1.786 | 0.091 |
| 656 | 1.739 | 1.765 | 1.827 | 1.777 | 0.088 |
| 1064 | 1.720 | 1.744 | 1.803 | 1.755 | 0.083 |
| 1550 | 1.714 | 1.738 | 1.795 | 1.749 | 0.081 |
| 2500 | 1.711 | 1.734 | 1.792 | 1.746 | 0.080 |
| 5000 | 1.710 | 1.733 | 1.790 | 1.744 | 0.080 |

The Abbe number is (n₅₈₉ − 1)/(n₄₈₆ − n₆₅₆) = 0.7859/0.03431 = 23. Infrared phonons and excitons, which are missing, would both lower it.

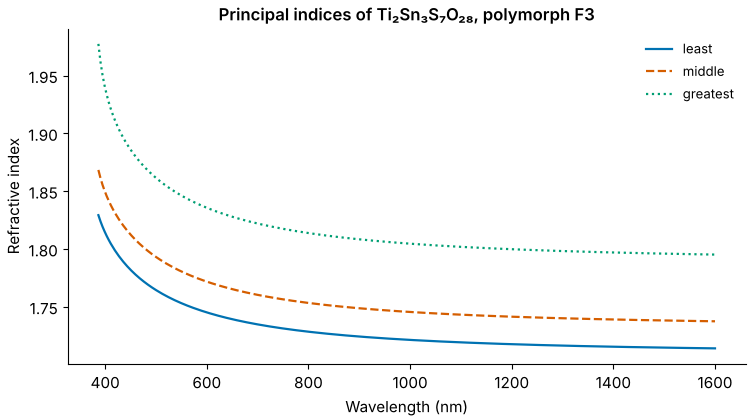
The three principal refractive indices where the crystal doesn't absorb by direct transitions, moved up by 0.94 eV to HSE06's gap. The lattice's part is left out.

Up to 2.48 eV the mean permittivity fits Sellmeier's form n² = 2.1831 + 0.8589 λ²/(λ² − 0.05133), with λ in µm, and misses by 1.6e-04 as a root mean square. From it come the group index, n − λ dn/dλ, and the dispersion of the group velocity, λ³/(2πc²) d²n/dλ². The lattice's part, which turns the dispersion negative in the infrared, is left out.

| Wavelength (nm) | Index | Group index | Dispersion (fs²/mm) |
| --- | --- | --- | --- |
| 589 | 1.786 | 1.884 | 372 |
| 656 | 1.777 | 1.851 | 302 |
| 1064 | 1.756 | 1.780 | 146 |
| 1550 | 1.749 | 1.760 | 93 |
| 2500 | 1.746 | 1.750 | 55 |

#### Excitons

The gap is indirect, so this is the exciton between the two band edges, and not the one that light makes directly. The band structure's run gave the edges' curvatures along x, y and z, as inverse masses in units of the free electron's: 0.016, 0.257, 0.136 for holes and 0.383, 0.058, 0.000 for electrons. Their means are 0.136 and 0.147, so the reduced mass is μ = 1/(0.136 + 0.147) = 3.529. With the electronic permittivity ε = 3.04, the hydrogen model binds an exciton by 13.606 eV × μ/ε² = 5190 meV, at a radius of 0.529 Å × ε/μ = 0.5 Å. That radius is under 8 Å, the least at which the model is trusted here, so the number only says that the exciton is tightly bound.

#### As a solar absorber

A film of thickness d with a mirror behind it absorbs the share 1 − exp(−2αd) of each energy in the standard spectrum AM1.5G (ASTM G173, 1000 W/m²), which gives its short-circuit current J. Its dark current is taken as the emission of a perfect absorber with its gap of 3.3065 eV, without spin–orbit coupling, at 300 K: J₀ = 2πq (kT)³ (x² + 2x + 2) exp(−x)/(h³c²) = 1.29e-49 mA/cm², with q the electron's charge and x the gap over kT. So a weak edge lowers the current, and isn't allowed to raise the open-circuit voltage, V = kT ln(J/J₀ + 1)/q. The efficiency is the greatest power on the diode's curve, J × V × the fill factor, over the sunlight's. All the sunlight above the gap would give 0.8 mA/cm² and 2.2%, which is Shockley and Queisser's limit. Defects, reflection and transport are left out.

| Thickness (nm) | J (mA/cm²) | Share of the light above the gap (%) | V (V) | Fill factor | Efficiency (%) |
| --- | --- | --- | --- | --- | --- |
| 50 | 0.15 | 19 | 2.862 | 0.949 | 0.4 |
| 100 | 0.26 | 32 | 2.875 | 0.949 | 0.7 |
| 200 | 0.38 | 47 | 2.885 | 0.949 | 1.0 |
| 500 | 0.50 | 63 | 2.893 | 0.949 | 1.4 |
| 1000 | 0.55 | 68 | 2.895 | 0.949 | 1.5 |
| 2000 | 0.57 | 71 | 2.896 | 0.949 | 1.6 |
| 5000 | 0.60 | 74 | 2.897 | 0.949 | 1.6 |

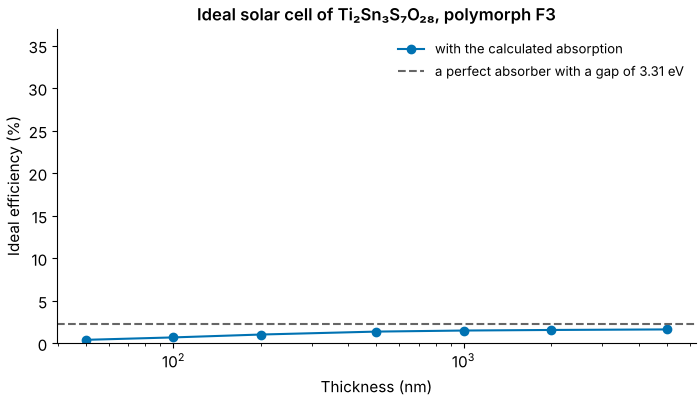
An ideal solar cell's efficiency against the film's thickness, with two passes of the light and a perfect absorber's dark current.

#### Error bars

Each value was found again from the coarser mesh's spectrum, and with the gap raised by its own error bar. Its error bar is the root of the sum of the two changes' squares. That covers the sampling of the Brillouin zone alone. The last column has each value with r²SCAN+rVV10's own gap, and so shows how much it hangs on the functional. Neither covers excitons, local fields or the lattice's motion.

|  | Finer mesh | Coarser mesh | Gap raised by its error bar | ± | With no shift |
| --- | --- | --- | --- | --- | --- |
| Mean electronic permittivity after the shift | 3.042 | 3.045 | 3.039 | 0.005 | 3.277 |
| Least principal permittivity | 2.922 | 2.924 | 2.919 | 0.003 | 3.133 |
| Greatest principal permittivity | 3.202 | 3.207 | 3.198 | 0.007 | 3.468 |
| Mean index at 589 nm | 1.7859 | 1.7869 | 1.7846 | 0.0016 | 1.8929 |
| Birefringence at 589 nm without local fields | 0.0910 | 0.0922 | 0.0907 | 0.0013 | 0.1229 |
| Abbe number | 22.9 | 22.8 | 23.1 | 0.2 | – |
| Energy at which absorption first reaches 1 per µm (eV) | 3.314 | 3.318 | 3.332 | 0.018 | 2.381 |
| Absorption 0.5 eV above the least direct gap (1/µm) | 1.05 | 0.71 | 1.05 | 0.35 | 0.79 |
| Absorption 1 eV above the least direct gap (1/µm) | 8.11 | 7.23 | 8.36 | 0.91 | 6.13 |
| Ideal solar efficiency of a 500 nm film (%) | 1.39 | 1.35 | 1.33 | 0.06 | 8.66 |
| Ideal solar efficiency of a 2 µm film (%) | 1.58 | 1.53 | 1.53 | 0.07 | 10.60 |
| Solar limit of a perfect absorber with the same gap (%) | 2.23 | 2.23 | 2.15 | 0.07 | 15.13 |
| Reflectance at 589 nm (%) | 7.96 | 7.97 | 7.94 | 0.02 | 9.53 |

The error bar of HSE06's gaps is the 0.0150 eV between its two meshes, and covers the mesh alone.

#### Limits

The shift rests on HSE06. Another hybrid can give another gap, which the error bars don't cover.

The exciton's radius is too small for the hydrogen model, so its binding is only a rough size.

Local fields differ between the axes, so they can change the birefringence by far more than its error bar here. A self-consistent response to a field includes them, and this spectrum doesn't.



Further known sources of error: the limited number of empty bands.

## Carrier masses of Ti2Sn3S7O28 (F3)

The bands are VASP's, in r²SCAN, with a Hubbard U where the polymorph has one.

The values are those of state F3-1, which stands for the polymorph.

### The bands

The cell, in Å, is the one relaxed in r²SCAN+rVV10, with 40 atoms. Tensors below are in its Cartesian frame, directions in square brackets are the nearest short multiples of its vectors, within 8°, and k-points are fractions of its reciprocal vectors.

```
    4.9304     0.0004     0.0026
   -1.9782     9.9075    -0.0013
   -1.8991    -3.4322    11.6560
```

The density was found in r²SCAN without spin–orbit coupling, in VASP, with plane waves to 500 eV on a 6×3×3 mesh. rVV10, which serves the forces, is left out.

VASP printed these iterations, with the energy, its change and the residuals:

```
       N       E                     dE             d eps       ncg     rms          rms(c)
DAV:   1    -0.396816106538E+03   -0.39682E+03   -0.76761E+00 18600   0.383E+01    0.543E+00
DAV:   2    -0.396320399227E+03    0.49571E+00   -0.19161E+00 18976   0.205E+01    0.345E+00
DAV:   3    -0.396212180923E+03    0.10822E+00   -0.39297E-01 19320   0.822E+00    0.193E+00
DAV:   4    -0.396215106378E+03   -0.29255E-02   -0.14738E-01 19488   0.439E+00    0.819E-01
DAV:   5    -0.396216684424E+03   -0.15780E-02   -0.41096E-02 19304   0.231E+00    0.427E-01
DAV:   6    -0.396216881174E+03   -0.19675E-03   -0.94429E-03 19304   0.119E+00    0.170E-01
DAV:   7    -0.396216969862E+03   -0.88688E-04   -0.29943E-03 16448   0.556E-01    0.113E-01
DAV:   8    -0.396216943791E+03    0.26071E-04   -0.82055E-04 13448   0.386E-01    0.453E-02
DAV:   9    -0.396216905036E+03    0.38756E-04   -0.44459E-04 11104   0.198E-01    0.143E-02
DAV:  10    -0.396216919526E+03   -0.14490E-04   -0.82812E-05  8216   0.165E-01    0.997E-03
DAV:  11    -0.396216894151E+03    0.25375E-04   -0.50852E-05  8064   0.117E-01    0.940E-03
DAV:  12    -0.396216904394E+03   -0.10243E-04   -0.36476E-05  8064   0.115E-01    0.251E-03
DAV:  13    -0.396216902529E+03    0.18645E-05   -0.28374E-05  8064   0.800E-02
   1 F= -.39621690E+03 E0= -.39621690E+03  d E =-.932338E-26
```

Transport needs the bands' slopes within a few kT of each edge, which a uniform mesh smooths over where a valley is narrow. So the levels were found on a 10×4×4 mesh. No band bends sharply enough near an edge to need a finer spacing there. The mesh has 84 distinct k-points. 6 valence and 5 conduction bands come within 1.2 eV of the edges, and BoltzTraP2 fitted each by a Fourier series that reaches 87 Å in real space. The density, the levels and the fit took 4991 s on 16 CPUs (AMD EPYC).

These are the levels in eV that VASP returned at those k-points, beginning with the nearest to either edge. V1 is the highest valence level and C1 the lowest conduction level.

| k | V3 | V2 | V1 | C1 | C2 | C3 |
| --- | --- | --- | --- | --- | --- | --- |
| (0, 0.5, 0.5) | 0.8196 | 1.3254 | 1.7891 | 4.1261 | 4.6825 | 4.7601 |
| (0, 0.5, 0) | 0.8295 | 1.3354 | 1.7731 | 4.1260 | 4.6833 | 4.7559 |
| (0, 0.5, 0.25) | 0.8238 | 1.3303 | 1.7812 | 4.1261 | 4.6829 | 4.7572 |
| (0.1, 0.5, 0.5) | 0.8091 | 1.3155 | 1.7880 | 4.1476 | 4.6875 | 4.7329 |
| (0.1, 0.5, −0.25) | 0.8111 | 1.3194 | 1.7822 | 4.1475 | 4.6889 | 4.7354 |
| (0.1, 0.5, 0.25) | 0.8107 | 1.3202 | 1.7789 | 4.1475 | 4.6879 | 4.7328 |
| (0.2, 0.5, 0.5) | 0.8104 | 1.2895 | 1.7788 | 4.1927 | 4.6648 | 4.7110 |
| (0, 0.25, 0) | 0.8254 | 1.3406 | 1.7336 | 4.1365 | 4.6794 | 4.7574 |
| (0, 0.25, 0.25) | 0.8195 | 1.3370 | 1.7394 | 4.1365 | 4.6838 | 4.7587 |
| (0, 0.25, 0.5) | 0.8140 | 1.3299 | 1.7490 | 4.1366 | 4.6843 | 4.7613 |
| (0, 0.25, −0.25) | 0.8204 | 1.3335 | 1.7434 | 4.1366 | 4.6798 | 4.7596 |
| (0.2, 0.5, −0.25) | 0.8113 | 1.2919 | 1.7747 | 4.1927 | 4.6736 | 4.7119 |
| (0.1, 0.5, 0) | 0.8135 | 1.3243 | 1.7729 | 4.1474 | 4.6897 | 4.7355 |
| (0.2, 0.5, 0.25) | 0.8034 | 1.2928 | 1.7702 | 4.1926 | 4.6580 | 4.7049 |
| (0, 0, 0) | 0.8275 | 1.3450 | 1.6946 | 4.1465 | 4.6756 | 4.7582 |
| (0, 0, 0.25) | 0.8237 | 1.3394 | 1.7019 | 4.1466 | 4.6806 | 4.7624 |
| (0, 0, 0.5) | 0.8187 | 1.3342 | 1.7088 | 4.1467 | 4.6859 | 4.7651 |
| (0.2, 0.5, 0) | 0.8041 | 1.2953 | 1.7659 | 4.1926 | 4.6667 | 4.7018 |
| (0.1, 0.25, 0) | 0.8093 | 1.3291 | 1.7395 | 4.1572 | 4.6864 | 4.7356 |
| (0.1, 0.25, 0.25) | 0.8012 | 1.3269 | 1.7425 | 4.1572 | 4.6917 | 4.7309 |
| (0.1, 0.25, 0.5) | 0.8058 | 1.3203 | 1.7518 | 4.1572 | 4.6901 | 4.7348 |
| (0.1, 0.25, −0.25) | 0.8110 | 1.3226 | 1.7489 | 4.1572 | 4.6851 | 4.7401 |
| (0.1, −0.25, 0) | 0.8190 | 1.3306 | 1.7291 | 4.1606 | 4.6873 | 4.7297 |
| (0.1, −0.25, 0.25) | 0.8139 | 1.3246 | 1.7378 | 4.1606 | 4.6893 | 4.7298 |
| (0.1, −0.25, 0.5) | 0.8147 | 1.3211 | 1.7444 | 4.1606 | 4.6921 | 4.7300 |
| (0.1, −0.25, −0.25) | 0.8204 | 1.3268 | 1.7360 | 4.1607 | 4.6896 | 4.7308 |
| (0.3, 0.5, 0.5) | 0.8273 | 1.2569 | 1.7542 | 4.2274 | 4.6135 | 4.6671 |
| (0.3, 0.5, −0.25) | 0.8248 | 1.2581 | 1.7511 | 4.2273 | 4.6222 | 4.6620 |
| (0.3, 0.5, 0.25) | 0.8201 | 1.2583 | 1.7477 | 4.2273 | 4.6072 | 4.6596 |
| (0.2, 0.25, 0.5) | 0.7984 | 1.2925 | 1.7471 | 4.2039 | 4.6711 | 4.7105 |
| (0.2, 0.25, −0.25) | 0.7996 | 1.2932 | 1.7466 | 4.2039 | 4.6774 | 4.7061 |
| (0.1, 0, 0) | 0.8188 | 1.3346 | 1.6960 | 4.1698 | 4.6845 | 4.7298 |
| (0.1, 0, 0.25) | 0.8142 | 1.3306 | 1.7012 | 4.1699 | 4.6941 | 4.7261 |
| (0.1, 0, −0.25) | 0.8204 | 1.3294 | 1.7030 | 4.1699 | 4.6854 | 4.7347 |
| (0.1, 0, 0.5) | 0.8147 | 1.3257 | 1.7080 | 4.1700 | 4.6944 | 4.7320 |
| (0.3, 0.5, 0) | 0.8177 | 1.2595 | 1.7446 | 4.2273 | 4.6168 | 4.6534 |
| (0.2, 0.25, 0.25) | 0.7914 | 1.2967 | 1.7396 | 4.2037 | 4.6566 | 4.7167 |
| (0.2, 0.25, 0) | 0.7933 | 1.2973 | 1.7391 | 4.2037 | 4.6606 | 4.7149 |
| (0.2, −0.25, 0.5) | 0.8209 | 1.2968 | 1.7340 | 4.2086 | 4.6691 | 4.7078 |
| (0.2, −0.25, 0.25) | 0.8153 | 1.2985 | 1.7288 | 4.2086 | 4.6665 | 4.6960 |
| (0.3, 0.25, −0.25) | 0.8087 | 1.2541 | 1.7281 | 4.2411 | 4.6183 | 4.6644 |
| (0.2, −0.25, −0.25) | 0.8218 | 1.3009 | 1.7272 | 4.2088 | 4.6704 | 4.7183 |
| (0.3, 0.25, 0.5) | 0.8106 | 1.2545 | 1.7270 | 4.2411 | 4.6129 | 4.6693 |
| (0.3, 0.25, 0) | 0.8030 | 1.2559 | 1.7231 | 4.2410 | 4.6027 | 4.6699 |
| (0.4, 0.5, 0.5) | 0.8432 | 1.2298 | 1.7227 | 4.2393 | 4.5762 | 4.6265 |
| (0.3, 0.25, 0.25) | 0.8045 | 1.2563 | 1.7220 | 4.2410 | 4.5982 | 4.6739 |
| (0.2, −0.25, 0) | 0.8160 | 1.3028 | 1.7218 | 4.2087 | 4.6691 | 4.6979 |
| (0.4, 0.5, −0.25) | 0.8394 | 1.2301 | 1.7204 | 4.2391 | 4.5830 | 4.6193 |
| (0.4, 0.5, 0.25) | 0.8383 | 1.2298 | 1.7185 | 4.2391 | 4.5730 | 4.6190 |
| (0.4, 0.5, 0) | 0.8343 | 1.2301 | 1.7162 | 4.2389 | 4.5816 | 4.6096 |
| (0.3, −0.25, 0.5) | 0.8321 | 1.2623 | 1.7124 | 4.2451 | 4.6166 | 4.6671 |
| (0.3, −0.25, 0.25) | 0.8267 | 1.2619 | 1.7100 | 4.2451 | 4.6161 | 4.6513 |
| (0.5, 0.5, 0.5) | 0.8494 | 1.2191 | 1.7077 | 4.2402 | 4.5636 | 4.6105 |
| (0.3, −0.25, −0.25) | 0.8294 | 1.2646 | 1.7074 | 4.2453 | 4.6157 | 4.6755 |
| (0.5, 0.5, 0.25) | 0.8455 | 1.2190 | 1.7051 | 4.2400 | 4.5651 | 4.6027 |
| (0.3, −0.25, 0) | 0.8243 | 1.2642 | 1.7049 | 4.2453 | 4.6155 | 4.6571 |
| (0.5, 0.5, 0) | 0.8416 | 1.2189 | 1.7024 | 4.2399 | 4.5701 | 4.5917 |
| (0.2, 0, 0.5) | 0.8108 | 1.3000 | 1.7020 | 4.2196 | 4.6759 | 4.7051 |
| (0.2, 0, −0.25) | 0.8124 | 1.3019 | 1.6994 | 4.2196 | 4.6733 | 4.7128 |
| (0.4, 0.25, −0.25) | 0.8278 | 1.2217 | 1.6992 | 4.2551 | 4.5733 | 4.6269 |
| (0.2, 0, 0.25) | 0.8058 | 1.3021 | 1.6978 | 4.2194 | 4.6640 | 4.7062 |
| (0.4, 0.25, 0.5) | 0.8305 | 1.2218 | 1.6976 | 4.2552 | 4.5702 | 4.6328 |
| (0.4, 0.25, 0) | 0.8234 | 1.2223 | 1.6960 | 4.2550 | 4.5603 | 4.6325 |
| (0.2, 0, 0) | 0.8073 | 1.3041 | 1.6953 | 4.2194 | 4.6629 | 4.7086 |
| (0.4, 0.25, 0.25) | 0.8259 | 1.2224 | 1.6943 | 4.2550 | 4.5575 | 4.6381 |
| (0.4, −0.25, 0.5) | 0.8413 | 1.2286 | 1.6874 | 4.2573 | 4.5761 | 4.6294 |
| (0.4, −0.25, 0.25) | 0.8375 | 1.2280 | 1.6872 | 4.2571 | 4.5766 | 4.6155 |
| (0.3, 0, 0.5) | 0.8153 | 1.2605 | 1.6851 | 4.2587 | 4.6160 | 4.6687 |
| (0.3, 0, −0.25) | 0.8131 | 1.2606 | 1.6846 | 4.2588 | 4.6135 | 4.6763 |
| (0.4, −0.25, −0.25) | 0.8377 | 1.2287 | 1.6842 | 4.2576 | 4.5706 | 4.6374 |
| (0.4, −0.25, 0) | 0.8343 | 1.2282 | 1.6840 | 4.2574 | 4.5708 | 4.6229 |
| (0.3, 0, 0.25) | 0.8109 | 1.2602 | 1.6839 | 4.2585 | 4.6044 | 4.6676 |
| (0.3, 0, 0) | 0.8088 | 1.2602 | 1.6835 | 4.2585 | 4.6034 | 4.6719 |
| (0.5, 0.25, −0.25) | 0.8396 | 1.2116 | 1.6804 | 4.2572 | 4.5591 | 4.6078 |
| (0.5, 0.25, 0.5) | 0.8424 | 1.2111 | 1.6795 | 4.2576 | 4.5578 | 4.6173 |
| (0.5, 0.25, 0) | 0.8362 | 1.2115 | 1.6778 | 4.2572 | 4.5491 | 4.6145 |
| (0.5, 0.25, 0.25) | 0.8387 | 1.2110 | 1.6768 | 4.2575 | 4.5481 | 4.6240 |
| (0.4, 0, 0) | 0.8214 | 1.2199 | 1.6637 | 4.2725 | 4.5559 | 4.6398 |
| (0.4, 0, −0.25) | 0.8236 | 1.2201 | 1.6633 | 4.2731 | 4.5648 | 4.6413 |
| (0.4, 0, 0.25) | 0.8239 | 1.2207 | 1.6629 | 4.2727 | 4.5596 | 4.6361 |
| (0.4, 0, 0.5) | 0.8264 | 1.2208 | 1.6624 | 4.2733 | 4.5700 | 4.6353 |
| (0.5, 0, 0) | 0.8295 | 1.2035 | 1.6532 | 4.2737 | 4.5379 | 4.6283 |
| (0.5, 0, 0.25) | 0.8311 | 1.2034 | 1.6523 | 4.2742 | 4.5446 | 4.6268 |
| (0.5, 0, 0.5) | 0.8331 | 1.2032 | 1.6513 | 4.2748 | 4.5526 | 4.6233 |

BoltzTraP2 returned 1.7891 eV for the valence band's top and 4.1260 eV for the conduction band's bottom. Their difference is a gap of 2.337 eV, against 2.368 eV in the run that relaxed the cell, which had rVV10 and other settings. A semilocal gap is too narrow, and a hybrid functional widens it by mixing in exact exchange. In separate runs in our DFT code, the dielectric-dependent hybrid of r²SCAN made this state's gap 2.421 eV wider than r²SCAN did, so for transport the two sides were moved that much further apart. That matters only for carriers that heat excites across it, and leaves the masses as they are.

A series can swing between its points, so 32 further k-points beside the edges were calculated and kept out of the fit:

| k | V1 calculated | V1 fitted | C1 calculated | C1 fitted |
| --- | --- | --- | --- | --- |
| (−0.004, 0.257, −0.018) | 1.7354 | 1.7354 | 4.1362 | 4.1362 |
| (0.011, 0.211, −0.013) | 1.7248 | 1.7249 | 4.1391 | 4.1391 |
| (−0.028, 0.226, 0.048) | 1.7261 | 1.7262 | 4.1406 | 4.1405 |
| (0.023, 0.148, 0.088) | 1.7112 | 1.7116 | 4.1435 | 4.1435 |
| (−0.004, 0.257, 0.232) | 1.7403 | 1.7402 | 4.1362 | 4.1362 |
| (0.011, 0.211, 0.237) | 1.7295 | 1.7296 | 4.1392 | 4.1391 |
| (−0.028, 0.226, 0.298) | 1.7349 | 1.7349 | 4.1406 | 4.1406 |
| (0.023, 0.148, 0.338) | 1.7206 | 1.7207 | 4.1436 | 4.1436 |
| (−0.004, −0.493, −0.018) | 1.7731 | 1.7731 | 4.1260 | 4.1261 |
| (0.011, 0.461, −0.013) | 1.7722 | 1.7721 | 4.1266 | 4.1266 |
| (−0.028, 0.476, 0.048) | 1.7729 | 1.7729 | 4.1280 | 4.1281 |
| (0.023, 0.398, 0.088) | 1.7664 | 1.7664 | 4.1291 | 4.1291 |
| (−0.004, −0.493, 0.232) | 1.7805 | 1.7804 | 4.1261 | 4.1261 |
| (0.011, 0.461, 0.237) | 1.7789 | 1.7788 | 4.1267 | 4.1267 |
| (−0.028, 0.476, 0.298) | 1.7832 | 1.7831 | 4.1281 | 4.1282 |
| (0.023, 0.398, 0.338) | 1.7768 | 1.7766 | 4.1292 | 4.1292 |
| (−0.004, −0.493, 0.482) | 1.7890 | 1.7890 | 4.1262 | 4.1262 |
| (0.011, 0.461, 0.487) | 1.7879 | 1.7879 | 4.1267 | 4.1267 |
| (−0.028, 0.476, −0.452) | 1.7880 | 1.7880 | 4.1282 | 4.1282 |
| (0.023, 0.398, −0.412) | 1.7812 | 1.7811 | 4.1292 | 4.1292 |
| (0.096, −0.493, 0.232) | 1.7780 | 1.7781 | 4.1459 | 4.1459 |
| (0.111, 0.461, 0.237) | 1.7774 | 1.7774 | 4.1520 | 4.1520 |
| (0.072, 0.476, 0.298) | 1.7819 | 1.7818 | 4.1375 | 4.1375 |
| (0.123, 0.398, 0.338) | 1.7763 | 1.7761 | 4.1582 | 4.1582 |
| (0.096, −0.493, 0.482) | 1.7878 | 1.7877 | 4.1460 | 4.1460 |
| (0.111, 0.461, 0.487) | 1.7872 | 1.7871 | 4.1520 | 4.1521 |
| (0.072, 0.476, −0.452) | 1.7888 | 1.7887 | 4.1375 | 4.1376 |
| (0.123, 0.398, −0.412) | 1.7824 | 1.7822 | 4.1582 | 4.1583 |
| (0.096, −0.493, −0.268) | 1.7828 | 1.7828 | 4.1460 | 4.1459 |
| (0.111, 0.461, −0.263) | 1.7831 | 1.7830 | 4.1520 | 4.1520 |
| (0.072, 0.476, −0.202) | 1.7803 | 1.7802 | 4.1374 | 4.1375 |
| (0.123, 0.398, −0.162) | 1.7742 | 1.7740 | 4.1581 | 4.1582 |

Over all the bands, weighted by how near each level is to its edge, the root mean square miss is 0.1 meV. The series doesn't overshoot the calculated edges.

### Valleys and band edges

A valley is a minimum of a band's distance from the gap. Minima with a barrier of under 15 meV between them count as one valley, which is placed at a point of symmetry if it holds one, and its depth is that of its lowest point. These lie within 0.3 eV of their edge. Copies are those that symmetry makes, less any that are joined in that way, and more copies or bands hold more carriers at the same energy.

| Carriers | k | Depth (eV) | Copies | Bands |
| --- | --- | --- | --- | --- |
| holes | (0, 0.5, 0.5) | 0.000 | 1 | 1 |
| electrons | (0, 0.5, 0) | 0.000 | 1 | 1 |

The highest valence band is 0.14 eV wide among the calculated points, and the lowest conduction band 0.15 eV.

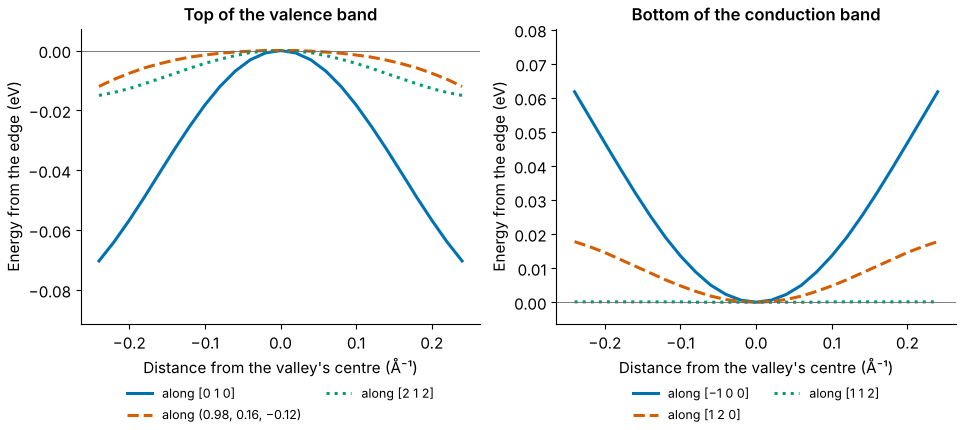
The interpolated bands of Ti2Sn3S7O28 (F3) near each edge, in r²SCAN, along the three principal axes of that side's conductivity. Thick lines are the band at the edge, and thin ones any of the next three that come into view. The two panels have their own scales.

The band at the holes' edge, in eV from that edge, through k = (0, 0.5, 0.5):

| Distance (Å⁻¹) | Along [0 1 0] | Along (0.98, 0.16, −0.12) | Along [2 1 2] |
| --- | --- | --- | --- |
| −0.24 | −0.0703 | −0.0120 | −0.0150 |
| −0.22 | −0.0639 | −0.0096 | −0.0140 |
| −0.20 | −0.0567 | −0.0076 | −0.0127 |
| −0.18 | −0.0490 | −0.0058 | −0.0111 |
| −0.16 | −0.0409 | −0.0044 | −0.0094 |
| −0.14 | −0.0329 | −0.0032 | −0.0077 |
| −0.12 | −0.0253 | −0.0022 | −0.0059 |
| −0.10 | −0.0182 | −0.0015 | −0.0043 |
| −0.08 | −0.0120 | −0.0009 | −0.0029 |
| −0.06 | −0.0069 | −0.0005 | −0.0017 |
| −0.04 | −0.0031 | −0.0002 | −0.0007 |
| −0.02 | −0.0008 | 0.0000 | −0.0002 |
| 0.00 | 0.0000 | 0.0000 | 0.0000 |
| 0.02 | −0.0008 | 0.0000 | −0.0002 |
| 0.04 | −0.0031 | −0.0002 | −0.0007 |
| 0.06 | −0.0069 | −0.0005 | −0.0017 |
| 0.08 | −0.0120 | −0.0009 | −0.0029 |
| 0.10 | −0.0182 | −0.0015 | −0.0043 |
| 0.12 | −0.0253 | −0.0022 | −0.0059 |
| 0.14 | −0.0329 | −0.0032 | −0.0077 |
| 0.16 | −0.0409 | −0.0044 | −0.0094 |
| 0.18 | −0.0490 | −0.0058 | −0.0111 |
| 0.20 | −0.0567 | −0.0076 | −0.0127 |
| 0.22 | −0.0639 | −0.0096 | −0.0140 |
| 0.24 | −0.0703 | −0.0120 | −0.0150 |

Its rise is its mean move away from the gap at ±0.04 Å⁻¹, and a parabola has m/mₑ = 3.81 eV Å² × k² over that rise. These masses are the fitted series' at this one point, and the next section's average over all the warm carriers.

| Along | Rise (meV) | Mass (mₑ) |
| --- | --- | --- |
| [0 1 0] | 3.10 | 2.0 |
| (0.98, 0.16, −0.12) | 0.20 | flat |
| [2 1 2] | 0.70 | 8.7 |

The band at the electrons' edge, in eV from that edge, through k = (0, 0.5, 0):

| Distance (Å⁻¹) | Along [−1 0 0] | Along [1 2 0] | Along [1 1 2] |
| --- | --- | --- | --- |
| −0.24 | 0.0618 | 0.0178 | 0.0001 |
| −0.22 | 0.0543 | 0.0163 | 0.0001 |
| −0.20 | 0.0468 | 0.0146 | 0.0001 |
| −0.18 | 0.0394 | 0.0126 | 0.0001 |
| −0.16 | 0.0322 | 0.0106 | 0.0001 |
| −0.14 | 0.0254 | 0.0086 | 0.0001 |
| −0.12 | 0.0191 | 0.0066 | 0.0001 |
| −0.10 | 0.0136 | 0.0048 | 0.0001 |
| −0.08 | 0.0089 | 0.0032 | 0.0000 |
| −0.06 | 0.0050 | 0.0018 | 0.0000 |
| −0.04 | 0.0023 | 0.0008 | 0.0000 |
| −0.02 | 0.0006 | 0.0002 | 0.0000 |
| 0.00 | 0.0000 | 0.0000 | 0.0000 |
| 0.02 | 0.0006 | 0.0002 | 0.0000 |
| 0.04 | 0.0023 | 0.0008 | 0.0000 |
| 0.06 | 0.0050 | 0.0018 | 0.0000 |
| 0.08 | 0.0089 | 0.0032 | 0.0000 |
| 0.10 | 0.0136 | 0.0048 | 0.0001 |
| 0.12 | 0.0191 | 0.0066 | 0.0001 |
| 0.14 | 0.0254 | 0.0086 | 0.0001 |
| 0.16 | 0.0322 | 0.0106 | 0.0001 |
| 0.18 | 0.0394 | 0.0126 | 0.0001 |
| 0.20 | 0.0468 | 0.0146 | 0.0001 |
| 0.22 | 0.0543 | 0.0163 | 0.0001 |
| 0.24 | 0.0618 | 0.0178 | 0.0001 |

Its rises and masses are found in the same way.

| Along | Rise (meV) | Mass (mₑ) |
| --- | --- | --- |
| [−1 0 0] | 2.30 | 2.7 |
| [1 2 0] | 0.80 | 7.6 |
| [1 1 2] | 0.00 | flat |

### Effective masses

The mass that counts for conduction averages over every valley and band that the carriers occupy. With one time τ between collisions, σ = ne²τ/m, so the calculated σ/τ and n give the tensor 1/m without any knowledge of τ.

For holes at 300 K, BoltzTraP2 returned these densities and conductivities, with σ/τ in 10¹⁶ S/(m s):

| Fermi level into the band (eV) | Holes per cm³ | xx | xy | xz | yy | yz | zz |
| --- | --- | --- | --- | --- | --- | --- | --- |
| −0.280 | 1.03×10¹⁶ | 0.0018 | −0.0011 | −0.0001 | 0.0083 | −0.0001 | 0.0005 |
| −0.260 | 2.23×10¹⁶ | 0.0039 | −0.0024 | −0.0003 | 0.0179 | −0.0001 | 0.0010 |
| −0.240 | 4.83×10¹⁶ | 0.0084 | −0.0052 | −0.0006 | 0.0389 | −0.0003 | 0.0021 |
| −0.220 | 1.05×10¹⁷ | 0.0181 | −0.0114 | −0.0014 | 0.0843 | −0.0006 | 0.0046 |
| −0.200 | 2.27×10¹⁷ | 0.0393 | −0.0246 | −0.0030 | 0.1827 | −0.0012 | 0.0100 |
| −0.180 | 4.91×10¹⁷ | 0.0851 | −0.0534 | −0.0064 | 0.3960 | −0.0026 | 0.0217 |
| −0.160 | 1.06×10¹⁸ | 0.1844 | −0.1157 | −0.0138 | 0.8578 | −0.0056 | 0.0470 |
| −0.140 | 2.31×10¹⁸ | 0.3992 | −0.2504 | −0.0299 | 1.8569 | −0.0122 | 0.1016 |
| −0.120 | 4.99×10¹⁸ | 0.8632 | −0.5413 | −0.0646 | 4.0132 | −0.0263 | 0.2192 |
| −0.100 | 1.08×10¹⁹ | 1.8613 | −1.1665 | −0.1385 | 8.6433 | −0.0565 | 0.4703 |
| −0.080 | 2.31×10¹⁹ | 3.9897 | −2.4969 | −0.2933 | 18.4793 | −0.1202 | 0.9975 |
| −0.060 | 4.91×10¹⁹ | 8.4453 | −5.2703 | −0.6054 | 38.9077 | −0.2509 | 2.0655 |

Between those rows, the 1.0×10¹⁷ holes per cm³ of a net doping of 10¹⁷ have this σ/τ, in the same unit:

```
    0.017316    -0.010865    -0.001301
   -0.010865     0.080588    -0.000529
   -0.001301    -0.000529     0.004416
```

Dividing by ne²/mₑ = 0.2818, also in that unit, gives 1/m in 1/mₑ:

```
    0.06145    -0.03856    -0.00462
   -0.03856     0.28598    -0.00188
   -0.00462    -0.00188     0.01567
```

Its principal masses are 3.4 along [0 1 0], 18 along (0.98, 0.16, −0.12) and over 30 along [2 1 2]. The conductivity mass of grains side by side is their harmonic mean, 8.26 mₑ. The Fermi level lies 0.221 eV from the edge, inside the gap, where one parabolic band of free electrons would hold 4.83×10¹⁵ per cm³. The density-of-states mass is therefore (1.00×10¹⁷/4.83×10¹⁵)^(2/3) = 7.54 mₑ.

With four different tenths of the k-points left out of the fit, though never the two at the edges, the conductivity mass is 8.290, 8.277, 8.279 and 8.262. Its largest change, 0.028 mₑ, is taken as the error from the sampling.

For electrons at 300 K, BoltzTraP2 returned these densities and conductivities, with σ/τ in 10¹⁶ S/(m s):

| Fermi level into the band (eV) | Electrons per cm³ | xx | xy | xz | yy | yz | zz |
| --- | --- | --- | --- | --- | --- | --- | --- |
| −0.270 | 1.46×10¹⁶ | 0.0109 | −0.0001 | 0.0000 | 0.0013 | 0.0000 | 0.0000 |
| −0.250 | 3.16×10¹⁶ | 0.0237 | −0.0003 | 0.0000 | 0.0027 | 0.0000 | 0.0000 |
| −0.230 | 6.85×10¹⁶ | 0.0513 | −0.0007 | 0.0000 | 0.0059 | 0.0000 | 0.0000 |
| −0.210 | 1.48×10¹⁷ | 0.1111 | −0.0015 | 0.0001 | 0.0128 | 0.0000 | 0.0000 |
| −0.190 | 3.22×10¹⁷ | 0.2409 | −0.0032 | 0.0001 | 0.0278 | 0.0000 | 0.0000 |
| −0.170 | 6.97×10¹⁷ | 0.5219 | −0.0068 | 0.0003 | 0.0602 | 0.0000 | 0.0000 |
| −0.150 | 1.51×10¹⁸ | 1.1301 | −0.0148 | 0.0006 | 0.1303 | 0.0000 | 0.0000 |
| −0.130 | 3.27×10¹⁸ | 2.4443 | −0.0320 | 0.0013 | 0.2815 | 0.0000 | 0.0000 |
| −0.110 | 7.05×10¹⁸ | 5.2737 | −0.0691 | 0.0027 | 0.6063 | −0.0001 | 0.0000 |
| −0.090 | 1.52×10¹⁹ | 11.3176 | −0.1482 | 0.0058 | 1.2963 | −0.0001 | 0.0001 |
| −0.070 | 3.23×10¹⁹ | 24.0154 | −0.3147 | 0.0124 | 2.7292 | −0.0003 | 0.0002 |
| −0.050 | 6.76×10¹⁹ | 49.7963 | −0.6538 | 0.0257 | 5.5696 | −0.0005 | 0.0004 |

Between those rows, the 1.0×10¹⁷ electrons per cm³ of a net doping of 10¹⁷ have this σ/τ, in the same unit:

```
    0.074902    -0.000981     0.000039
   -0.000981     0.008640    -0.000001
    0.000039    -0.000001     0.000001
```

Dividing by ne²/mₑ = 0.2818, also in that unit, gives 1/m in 1/mₑ:

```
    0.26580    -0.00348     0.00014
   -0.00348     0.03066     0.00000
    0.00014     0.00000     0.00000
```

Its principal masses are 3.8 along [1 0 0], over 30 along [1 2 0] and over 30 along [1 1 2]. The conductivity mass of grains side by side is their harmonic mean, 10.1 mₑ. The Fermi level lies 0.220 eV from the edge, inside the gap, where one parabolic band of free electrons would hold 5.02×10¹⁵ per cm³. The density-of-states mass is therefore (1.00×10¹⁷/5.02×10¹⁵)^(2/3) = 7.35 mₑ.

With four different tenths of the k-points left out of the fit, though never the two at the edges, the conductivity mass is 10.13, 10.12, 10.13 and 10.12. Its largest change, 0.014 mₑ, is taken as the error from the sampling. BoltzTraP2's four fits and sums, for both carriers, took 14 s on 4 CPUs (AMD EPYC).

Hotter carriers reach further from the edge, where a band is no longer a parabola and other valleys begin:

| Carriers | T (K) | Lightest | Middle | Heaviest | Conductivity mass | Density-of-states mass |
| --- | --- | --- | --- | --- | --- | --- |
| holes | 300 | 3.42 | 18.0 | over 30 | 8.26 | 7.54 |
| holes | 600 | 6.18 | 28.3 | over 30 | 14.7 | 6.29 |
| holes | 900 | 9.23 | over 30 | over 30 | 21.9 | 5.25 |
| electrons | 300 | 3.76 | over 30 | over 30 | 10.1 | 7.35 |
| electrons | 600 | 6.22 | over 30 | over 30 | 16.7 | 5.76 |
| electrons | 900 | 9.27 | over 30 | over 30 | 24.6 | 4.84 |

### The undoped crystal

A band holds carriers as N = 2(m kT/2πħ²)^(3/2) levels at its edge would, with m the density-of-states mass above. Heat then excites nᵢ = √(N_c N_v) exp(−E_g/2kT) of each kind. The gap is 2.337 + 2.421 = 4.758 eV, with the correction from the dielectric-dependent hybrid of r²SCAN, and is kept at its value for atoms at rest. Hybrids differ in how much exact exchange they mix in, and so in the gap. In the calculation of this polymorph's optics, HSE06 widens it by 3.307 − 2.367 = 0.940 eV. That would multiply nᵢ at 300 K by exp((2.421 − 0.940) eV/2kT), which is about 2.8×10¹², and shows how uncertain nᵢ is.

| T (K) | N_c (per cm³) | N_v (per cm³) | E_g/2kT | nᵢ (per cm³) | Fermi level above the valence top (eV) |
| --- | --- | --- | --- | --- | --- |
| 300 | 5.00×10²⁰ | 5.19×10²⁰ | 92.02 | 5.52×10⁻²⁰ | 2.379 |
| 600 | 9.80×10²⁰ | 1.12×10²¹ | 46.01 | 10.9 | 2.382 |
| 900 | 1.39×10²¹ | 1.57×10²¹ | 30.67 | 7.04×10⁷ | 2.384 |

### Limits

A mass's error bar is its largest change when a tenth of the k-points is left out of the fit. That covers the sampling alone, and not the functional or the model. No Boltzmann mobility is given for holes. The holes' conductivity mass is over 3 electron masses, so they would go only about an atomic spacing between collisions, and band transport doesn't describe them. No Boltzmann mobility is given for electrons. The electrons' conductivity mass is over 3 electron masses, so they would go only about an atomic spacing between collisions, and band transport doesn't describe them. Whether the crystal can be doped is a question for its defects.

## Thermoelectric transport in Ti2Sn3S7O28 (F3)

The bands are VASP's, in r²SCAN, with a Hubbard U where the polymorph has one.

The values are those of state F3-1, which stands for the polymorph. The bands, and any rates of scattering, are those of the calculation of the carriers.

### From the bands alone

The Seebeck coefficient S is the mean entropy that a carrier takes with it, over its charge. It depends on how the time between collisions changes with energy, and not on its size, so with few carriers, all of one kind, the bands nearly settle it. Rigid bands are filled to each doping. Two simple models show how much it hangs on the scattering: one time for all carriers, and a rate in proportion to the density of states, as sound waves give. σ/τ is the conductivity for each second of that one time. A mean S is tr(σS)/tr σ, in which each direction counts by its conductivity, so off-diagonal terms can put it outside the three entries shown. The second model's rate can turn the sign of S, which is that model's doing and no prediction. Where heat excites about as many carriers as the doping gives, electrons and holes cancel in S, which then hangs on the gap and on the ratio of their times.

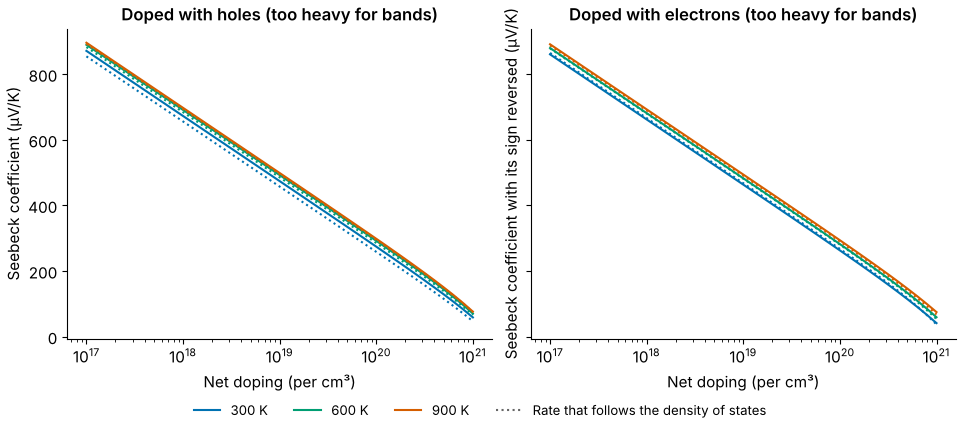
The Seebeck coefficient of Ti2Sn3S7O28 (F3) from its bands alone, for grains side by side. Solid lines give every carrier the same time between collisions, and dotted ones a rate of scattering in proportion to the density of states. Where the carriers are too heavy for bands, the values are only formal.

With holes, which are too heavy for band transport, so that these are formal values, BoltzTraP2's sums give the following, with S in μV/K:

| T (K) | Net doping per cm³ | Fermi level into the band (eV) | S xx | S yy | S zz | Mean S | Mean S in the second model | σ/τ (S/(m s)) |
| --- | --- | --- | --- | --- | --- | --- | --- | --- |
| 300 | 10¹⁷ | −0.221 | +896 | +868 | +822 | +871 | +854 | 3.41×10¹⁴ |
| 300 | 3×10¹⁷ | −0.193 | +801 | +773 | +727 | +777 | +760 | 1.02×10¹⁵ |
| 300 | 10¹⁸ | −0.162 | +698 | +670 | +624 | +673 | +656 | 3.41×10¹⁵ |
| 300 | 3×10¹⁸ | −0.133 | +603 | +575 | +529 | +578 | +561 | 1.02×10¹⁶ |
| 300 | 10¹⁹ | −0.102 | +499 | +471 | +425 | +474 | +458 | 3.40×10¹⁶ |
| 300 | 3×10¹⁹ | −0.073 | +404 | +376 | +330 | +379 | +363 | 1.01×10¹⁷ |
| 300 | 10²⁰ | −0.041 | +299 | +271 | +226 | +274 | +258 | 3.30×10¹⁷ |
| 300 | 3×10²⁰ | −0.008 | +200 | +172 | +129 | +176 | +162 | 9.22×10¹⁷ |
| 300 | 10²¹ | +0.038 | +81 | +53 | +17 | +59 | +47 | 2.29×10¹⁸ |
| 600 | 10¹⁷ | −0.482 | +905 | +886 | +861 | +890 | +883 | 1.91×10¹⁴ |
| 600 | 3×10¹⁷ | −0.425 | +810 | +792 | +767 | +795 | +788 | 5.74×10¹⁴ |
| 600 | 10¹⁸ | −0.363 | +706 | +688 | +663 | +691 | +684 | 1.91×10¹⁵ |
| 600 | 3×10¹⁸ | −0.306 | +611 | +593 | +568 | +597 | +590 | 5.73×10¹⁵ |
| 600 | 10¹⁹ | −0.244 | +508 | +489 | +464 | +493 | +486 | 1.91×10¹⁶ |
| 600 | 3×10¹⁹ | −0.187 | +412 | +394 | +369 | +398 | +391 | 5.68×10¹⁶ |
| 600 | 10²⁰ | −0.123 | +307 | +289 | +264 | +292 | +286 | 1.85×10¹⁷ |
| 600 | 3×10²⁰ | −0.062 | +208 | +189 | +165 | +193 | +187 | 5.18×10¹⁷ |
| 600 | 10²¹ | +0.018 | +85 | +66 | +44 | +70 | +66 | 1.31×10¹⁸ |
| 900 | 10¹⁷ | −0.749 | +910 | +892 | +876 | +896 | +893 | 1.29×10¹⁴ |
| 900 | 3×10¹⁷ | −0.664 | +815 | +798 | +782 | +801 | +798 | 3.87×10¹⁴ |
| 900 | 10¹⁸ | −0.571 | +711 | +694 | +678 | +698 | +694 | 1.29×10¹⁵ |
| 900 | 3×10¹⁸ | −0.485 | +617 | +599 | +583 | +603 | +600 | 3.87×10¹⁵ |
| 900 | 10¹⁹ | −0.392 | +513 | +495 | +479 | +499 | +496 | 1.29×10¹⁶ |
| 900 | 3×10¹⁹ | −0.306 | +418 | +400 | +384 | +404 | +401 | 3.83×10¹⁶ |
| 900 | 10²⁰ | −0.211 | +313 | +295 | +279 | +298 | +295 | 1.25×10¹⁷ |
| 900 | 3×10²⁰ | −0.120 | +214 | +195 | +180 | +199 | +196 | 3.51×10¹⁷ |
| 900 | 10²¹ | −0.005 | +93 | +71 | +57 | +76 | +75 | 8.97×10¹⁷ |

With four different tenths of the k-points left out of the fit, the mean S at 300 K and 10¹⁹ holes per cm³ is +474.3, +474.2, +474.2 and +474.1.

With electrons, which are too heavy for band transport, so that these are formal values, BoltzTraP2's sums give the following, with S in μV/K:

| T (K) | Net doping per cm³ | Fermi level into the band (eV) | S xx | S yy | S zz | Mean S | Mean S in the second model | σ/τ (S/(m s)) |
| --- | --- | --- | --- | --- | --- | --- | --- | --- |
| 300 | 10¹⁷ | −0.220 | −862 | −843 | −888 | −861 | −865 | 2.78×10¹⁴ |
| 300 | 3×10¹⁷ | −0.192 | −768 | −749 | −793 | −766 | −770 | 8.35×10¹⁴ |
| 300 | 10¹⁸ | −0.161 | −664 | −645 | −689 | −662 | −666 | 2.78×10¹⁵ |
| 300 | 3×10¹⁸ | −0.132 | −569 | −550 | −595 | −567 | −572 | 8.35×10¹⁵ |
| 300 | 10¹⁹ | −0.101 | −465 | −447 | −492 | −464 | −468 | 2.78×10¹⁶ |
| 300 | 3×10¹⁹ | −0.072 | −370 | −352 | −399 | −368 | −373 | 8.28×10¹⁶ |
| 300 | 10²⁰ | −0.039 | −264 | −249 | −300 | −263 | −268 | 2.70×10¹⁷ |
| 300 | 3×10²⁰ | −0.005 | −164 | −159 | −223 | −163 | −168 | 7.59×10¹⁷ |
| 300 | 10²¹ | +0.049 | −36 | −86 | −174 | −41 | −37 | 1.84×10¹⁸ |
| 600 | 10¹⁷ | −0.475 | −878 | −896 | −1366 | −880 | −879 | 1.69×10¹⁴ |
| 600 | 3×10¹⁷ | −0.418 | −783 | −802 | −1271 | −785 | −784 | 5.06×10¹⁴ |
| 600 | 10¹⁸ | −0.356 | −679 | −698 | −1167 | −681 | −680 | 1.69×10¹⁵ |
| 600 | 3×10¹⁸ | −0.299 | −585 | −603 | −1073 | −587 | −586 | 5.06×10¹⁵ |
| 600 | 10¹⁹ | −0.237 | −481 | −499 | −969 | −483 | −482 | 1.68×10¹⁶ |
| 600 | 3×10¹⁹ | −0.179 | −385 | −405 | −876 | −388 | −386 | 5.01×10¹⁶ |
| 600 | 10²⁰ | −0.115 | −280 | −301 | −775 | −282 | −281 | 1.63×10¹⁷ |
| 600 | 3×10²⁰ | −0.053 | −180 | −205 | −688 | −183 | −180 | 4.54×10¹⁷ |
| 600 | 10²¹ | +0.031 | −54 | −94 | −603 | −59 | −54 | 1.11×10¹⁸ |
| 900 | 10¹⁷ | −0.740 | −889 | −908 | −1366 | −891 | −888 | 1.14×10¹⁴ |
| 900 | 3×10¹⁷ | −0.655 | −794 | −813 | −1272 | −797 | −793 | 3.43×10¹⁴ |
| 900 | 10¹⁸ | −0.561 | −690 | −710 | −1168 | −693 | −689 | 1.14×10¹⁵ |
| 900 | 3×10¹⁸ | −0.476 | −596 | −615 | −1073 | −598 | −595 | 3.43×10¹⁵ |
| 900 | 10¹⁹ | −0.382 | −492 | −511 | −969 | −494 | −491 | 1.14×10¹⁶ |
| 900 | 3×10¹⁹ | −0.297 | −396 | −416 | −874 | −399 | −395 | 3.40×10¹⁶ |
| 900 | 10²⁰ | −0.201 | −291 | −311 | −769 | −294 | −290 | 1.11×10¹⁷ |
| 900 | 3×10²⁰ | −0.110 | −192 | −213 | −669 | −195 | −190 | 3.09×10¹⁷ |
| 900 | 10²¹ | +0.008 | −71 | −96 | −543 | −75 | −68 | 7.71×10¹⁷ |

With four different tenths of the k-points left out of the fit, the mean S at 300 K and 10¹⁹ electrons per cm³ is −463.5, −463.5, −463.5 and −463.5.

### Limits

The error bar on a Seebeck coefficient from the bands alone is its largest change when a tenth of the k-points is left out of the fit. That covers the sampling alone, and not the functional or the model. No power factor is given for holes. The holes' conductivity mass is over 3 electron masses, so they would go only about an atomic spacing between collisions, and band transport doesn't describe them. No power factor is given for electrons. The electrons' conductivity mass is over 3 electron masses, so they would go only about an atomic spacing between collisions, and band transport doesn't describe them. The holes are so heavy that they may hop, and the Seebeck coefficient of a band then doesn't apply. The electrons are so heavy that they may hop, and the Seebeck coefficient of a band then doesn't apply. The bands are taken as rigid, and as they are at 0 K. Whether the crystal can be doped so far, or survives these temperatures, isn't decided here.
